# Simulated properties of Y3Ga5B8O24, polymorph F2

The nominal charges in Y3Ga5B8O24 are Y +3, Ga +3, B +3 and O -2. A structure search gave the polymorphs and their orderings their names. “The learned potential” is the interatomic potential of that search. Our DFT code, like VASP, is a plane-wave DFT code. These logs supplement a report on the compound, whose other calculations supply the inputs that aren't derived here.

F2-1, one ordering of polymorph F2, as relaxed in r²SCAN+rVV10 with no U, in fractional coordinates:
C2; a 11.518, b 9.563, c 7.478, α 90.0, β 104.6, γ 90.0
Y 2b 0.000 0.455 0.500
Y 2b 0.000 0.992 0.500
Y 2a 0.000 0.489 0.000
Ga 4c 0.777 0.775 0.050
Ga 2a 0.000 0.951 0.000
Ga 4c 0.770 0.271 0.554
B 4c 0.978 0.219 0.192
B 4c 0.973 0.728 0.712
B 4c 0.257 0.500 0.750
B 4c 0.746 0.553 0.753
O 4c 0.675 0.430 0.100
O 4c 0.196 0.427 0.599
O 4c 0.983 0.587 0.726
O 4c 0.942 0.296 0.679
O 4c 0.952 0.806 0.156
O 4c 0.012 0.077 0.801
O 4c 0.754 0.644 0.251
O 4c 0.319 0.621 0.405
O 4c 0.813 0.617 0.910
O 4c 0.898 0.796 0.567
O 4c 0.894 0.296 0.066
O 4c 0.742 0.409 0.750
Y has 6 O at 2.16–2.42 Å; Ga has 6 O at 1.93–2.06 Å; B has 3 O at 1.36–1.39 Å.
By those neighbours, the Y polyhedra share corners with one another and form isolated groups and chains; the Ga polyhedra share edges with one another and form isolated groups; no two B share an anion. All the bonds between cations and anions together form a three-dimensional network.

A calculation below may use another cell or other axes, or relax the structure again.

## Charges and bonding of Y3Ga5B8O24 in polymorph F2

Values are for ordering F2-1 (C2) alone. It stands for 100% of this polymorph's weight at 300 K, which includes any orderings that have no DFT of their own.

Bader's analysis divides space at the surfaces across which the electron density has no gradient, so that each nucleus has a basin. The basins were found in the density of all electrons, rebuilt from the projector-augmented waves, with the weights of Yu and Trinkle in critic2. The smooth valence density was then added up in them, since a grid can't resolve the cusps at the nuclei.

The cell has 40 atoms, and these vectors in Å, which fix the axes x, y and z and all fractional coordinates: a₁ = (-1.8926, 0.0000, 7.2346); a₂ = (5.7589, -4.7816, 0.0054); a₃ = (5.7589, 4.7816, 0.0054). The density is that of r²SCAN+rVV10 in VASP at 600 eV, on a 3×3×3 mesh of k-points, and is tabulated on a grid of 128×128×128 points.

```
       N       E                     dE             d eps       ncg     rms          rms(c)
DAV:   1    -0.421508823766E+03   -0.42151E+03   -0.80330E+00  4448   0.177E+01    0.334E+00
DAV:   2    -0.421398589151E+03    0.11023E+00   -0.84301E-01  5696   0.658E+00    0.324E+00
DAV:   3    -0.421399479515E+03   -0.89036E-03   -0.14724E-01  6024   0.216E+00    0.283E+00
DAV:   4    -0.421405235561E+03   -0.57560E-02   -0.47807E-02  6144   0.271E+00    0.167E+00
DAV:   5    -0.421396463191E+03    0.87724E-02   -0.23841E-02  6048   0.936E-01    0.335E-01
DAV:   6    -0.421396628279E+03   -0.16509E-03   -0.65320E-03  5824   0.960E-01    0.390E-01
DAV:   7    -0.421395942500E+03    0.68578E-03   -0.25540E-03  6296   0.548E-01    0.141E-01
DAV:   8    -0.421396029311E+03   -0.86811E-04   -0.15230E-03  5256   0.412E-01    0.151E-01
DAV:   9    -0.421395894235E+03    0.13508E-03   -0.41269E-04  4104   0.114E-01    0.100E-01
DAV:  10    -0.421395639049E+03    0.25519E-03   -0.72172E-05  4144   0.376E-02    0.226E-02
DAV:  11    -0.421395678541E+03   -0.39493E-04   -0.12273E-05  3136   0.446E-02    0.315E-02
DAV:  12    -0.421395608719E+03    0.69822E-04   -0.76718E-06  3032   0.256E-02    0.195E-03
DAV:  13    -0.421395618856E+03   -0.10137E-04   -0.53295E-06  3040   0.187E-02
   1 F= -.42139562E+03 E0= -.42139562E+03  d E =-.950931E-11
```

This is critic2's table, with the atoms in order of atomic number. Volumes are in bohr³, each of 0.14818 Å³. The last column has the valence electrons in each basin, and the columns cp, ncp and mult, which label the sites, aren't used. Nor are Pop and Lap, the sums of the whole density and its Laplacian, which the cusps spoil.

```
* Integrated atomic properties
# Integrable properties 1 to 4
# Id   cp   ncp   Name  Z   mult     Volume            Pop             Lap          electrons
  1    1    1      B    5   --   9.49039868E+00  2.58347562E+00 -2.54337658E-02  5.91171941E-01
  2    2    2      B    5   --   9.33449293E+00  2.57830431E+00 -2.20808764E-02  5.85459512E-01
  3    3    2      B    5   --   9.33449293E+00  2.57830431E+00 -2.20808764E-02  5.85459512E-01
  4    4    1      B    5   --   9.49039868E+00  2.58347562E+00 -2.54337658E-02  5.91171941E-01
  5    5    3      B    5   --   9.99071067E+00  2.59778654E+00 -9.67553024E-03  5.87560751E-01
  6    6    3      B    5   --   9.99071067E+00  2.59778654E+00 -9.67553024E-03  5.87560751E-01
  7    7    4      B    5   --   9.74998449E+00  2.58470439E+00 -1.18971234E-02  5.94303562E-01
  8    8    4      B    5   --   9.74998449E+00  2.58470439E+00 -1.18971234E-02  5.94303562E-01
  9    9    5      O    8   --   8.65627383E+01  9.48247183E+00  3.88667237E-01  7.49997607E+00
  10   10   6      O    8   --   8.99354426E+01  9.50504778E+00  1.75973157E-01  7.52899673E+00
  11   11   7      O    8   --   9.05728594E+01  9.57411311E+00 -3.03223599E-01  7.55449782E+00
  12   12   5      O    8   --   8.65627383E+01  9.48247183E+00  3.88667237E-01  7.49997607E+00
  13   13   8      O    8   --   8.59856747E+01  9.53217144E+00  4.63205729E-02  7.53565351E+00
  14   14   9      O    8   --   8.12692653E+01  9.55304255E+00 -1.94020938E-01  7.50701889E+00
  15   15   7      O    8   --   9.05728594E+01  9.57411311E+00 -3.03223599E-01  7.55449782E+00
  16   16   10     O    8   --   8.93236691E+01  9.51177552E+00  7.54253386E+00  7.53011011E+00
  17   17   8      O    8   --   8.59856747E+01  9.53217144E+00  4.63205748E-02  7.53565351E+00
  18   18   11     O    8   --   8.72926010E+01  9.58800504E+00 -2.84373546E-01  7.49184407E+00
  19   19   12     O    8   --   9.27039054E+01  9.51391653E+00  1.47505288E+01  7.52927406E+00
  20   20   13     O    8   --   9.14583260E+01  9.53389254E+00  4.23977820E-01  7.52399898E+00
  21   21   14     O    8   --   8.97203877E+01  9.52658340E+00  8.20755639E+00  7.52452908E+00
  22   22   15     O    8   --   9.15319452E+01  9.50597986E+00 -7.70456327E-02  7.52750197E+00
  23   23   6      O    8   --   8.99354426E+01  9.50504778E+00  1.75973155E-01  7.52899673E+00
  24   24   10     O    8   --   8.93236691E+01  9.51177552E+00  7.54253386E+00  7.53011011E+00
  25   25   13     O    8   --   9.14583260E+01  9.53389254E+00  4.23977820E-01  7.52399898E+00
  26   26   12     O    8   --   9.27039054E+01  9.51391653E+00  1.47505288E+01  7.52927406E+00
  27   27   16     O    8   --   8.30783606E+01  9.51232543E+00 -4.56289706E-01  7.50744579E+00
  28   28   16     O    8   --   8.30783606E+01  9.51232543E+00 -4.56289706E-01  7.50744579E+00
  29   29   11     O    8   --   8.72926010E+01  9.58800504E+00 -2.84373546E-01  7.49184407E+00
  30   30   9      O    8   --   8.12692653E+01  9.55304255E+00 -1.94020938E-01  7.50701889E+00
  31   31   15     O    8   --   9.15319452E+01  9.50597986E+00 -7.70456327E-02  7.52750197E+00
  32   32   14     O    8   --   8.97203877E+01  9.52658340E+00  8.20755639E+00  7.52452908E+00
  33   33   17     Ga   31  --   4.84035186E+01  2.81147200E+01  1.62720580E-01  1.09392057E+01
  34   34   18     Ga   31  --   4.71797192E+01  2.96485756E+01 -7.65375775E+00  1.09384646E+01
  35   35   19     Ga   31  --   4.77801704E+01  3.29602646E+01 -1.14865889E+01  1.09390650E+01
  36   36   17     Ga   31  --   4.84035186E+01  2.81147200E+01  1.62720580E-01  1.09392057E+01
  37   37   19     Ga   31  --   4.77801704E+01  3.29602646E+01 -1.14865889E+01  1.09390650E+01
  38   38   20     Y    39  --   8.08209961E+01  3.95122153E+01 -1.57736192E-01  8.71257592E+00
  39   39   21     Y    39  --   8.75478736E+01  1.01119335E+02 -2.96096445E+01  8.66965054E+00
  40   40   22     Y    39  --   8.55203306E+01  3.53633179E+01 -2.34159125E-01  8.68407926E+00
------------------------------------------------------------------------------------------------
  Sum                            2.68943782E+03  5.77160605E+02 -8.02786726E-11  2.65999998E+02
```

critic2 took 7.6 s, reading the grids included, with 16 threads (AMD EPYC).

The basins hold 266.000 of the cell's 266 valence electrons, and fill 398.53 of its 398.53 Å³. An atom's charge is the valence count that the calculation gives it, less the electrons N in its basin. Its radius is that of a sphere of the basin's volume.

| Site | Atoms | Fractional position | Valence | N | Charge (e) | Volume (Å³) | Radius (Å) |
| --- | --- | --- | --- | --- | --- | --- | --- |
| Y1 | 1 | 0.500 0.545 0.455 | 11 | 8.713 | +2.287 | 11.98 | 1.42 |
| Y2 | 1 | 0.500 0.008 0.992 | 11 | 8.670 | +2.330 | 12.97 | 1.46 |
| Y3 | 1 | 0.000 0.511 0.489 | 11 | 8.684 | +2.316 | 12.67 | 1.45 |
| Ga1 | 2 | 0.050 0.002 0.553 | 13 | 10.939 | +2.061 | 7.17 | 1.20 |
| Ga2 | 1 | 0.000 0.049 0.951 | 13 | 10.938 | +2.062 | 6.99 | 1.19 |
| Ga3 | 2 | 0.554 0.499 0.040 | 13 | 10.939 | +2.061 | 7.08 | 1.19 |
| B1 | 2 | 0.192 0.759 0.197 | 3 | 0.591 | +2.409 | 1.41 | 0.70 |
| B2 | 2 | 0.712 0.245 0.701 | 3 | 0.586 | +2.414 | 1.38 | 0.69 |
| B3 | 2 | 0.750 0.758 0.757 | 3 | 0.588 | +2.412 | 1.48 | 0.71 |
| B4 | 2 | 0.753 0.192 0.299 | 3 | 0.594 | +2.406 | 1.44 | 0.70 |
| O1 | 2 | 0.100 0.245 0.105 | 6 | 7.500 | -1.500 | 12.83 | 1.45 |
| O2 | 2 | 0.599 0.769 0.622 | 6 | 7.529 | -1.529 | 13.33 | 1.47 |
| O3 | 2 | 0.726 0.396 0.569 | 6 | 7.554 | -1.554 | 13.42 | 1.47 |
| O4 | 2 | 0.679 0.646 0.238 | 6 | 7.536 | -1.536 | 12.74 | 1.45 |
| O5 | 2 | 0.156 0.146 0.758 | 6 | 7.507 | -1.507 | 12.04 | 1.42 |
| O6 | 2 | 0.801 0.935 0.089 | 6 | 7.530 | -1.530 | 13.24 | 1.47 |
| O7 | 2 | 0.251 0.110 0.399 | 6 | 7.492 | -1.492 | 12.94 | 1.46 |
| O8 | 2 | 0.405 0.698 0.941 | 6 | 7.529 | -1.529 | 13.74 | 1.49 |
| O9 | 2 | 0.910 0.196 0.430 | 6 | 7.524 | -1.524 | 13.55 | 1.48 |
| O10 | 2 | 0.567 0.102 0.694 | 6 | 7.524 | -1.524 | 13.30 | 1.47 |
| O11 | 2 | 0.066 0.598 0.189 | 6 | 7.527 | -1.527 | 13.56 | 1.48 |
| O12 | 2 | 0.750 0.333 0.151 | 6 | 7.507 | -1.507 | 12.31 | 1.43 |

For an error bar the charges were found again in r²SCAN with lighter settings: 500 eV, a 2×2×2 mesh, a grid of 108×108×108 points and no rVV10.

```
* Integrated atomic properties
# Integrable properties 1 to 4
# Id   cp   ncp   Name  Z   mult     Volume            Pop             Lap          electrons
  1    1    1      B    5   --   9.67485154E+00  2.59722205E+00  5.51388956E-02  6.02398687E-01
  2    2    2      B    5   --   9.51418972E+00  2.58622919E+00  5.88073240E-03  5.96830613E-01
  3    3    2      B    5   --   9.51418972E+00  2.58622919E+00  5.88073240E-03  5.96830613E-01
  4    4    1      B    5   --   9.67485154E+00  2.59722205E+00  5.51388956E-02  6.02398687E-01
  5    5    3      B    5   --   1.01863155E+01  2.59948115E+00  3.68739846E-02  5.98683298E-01
  6    6    3      B    5   --   1.01863155E+01  2.59948115E+00  3.68739846E-02  5.98683298E-01
  7    7    4      B    5   --   9.93025066E+00  2.59674225E+00  3.10119890E-02  6.05302452E-01
  8    8    4      B    5   --   9.93025066E+00  2.59674225E+00  3.10119890E-02  6.05302452E-01
  9    9    5      O    8   --   8.64406347E+01  9.46411124E+00  4.96412637E-02  7.49504528E+00
  10   10   6      O    8   --   8.98261248E+01  9.52779417E+00  1.77411405E+00  7.52488287E+00
  11   11   7      O    8   --   9.04522503E+01  9.50879013E+00  8.61016276E-01  7.55100391E+00
  12   12   5      O    8   --   8.64406347E+01  9.46411124E+00  4.96412638E-02  7.49504528E+00
  13   13   8      O    8   --   8.58680093E+01  9.50048234E+00  4.27513064E-01  7.53143162E+00
  14   14   9      O    8   --   8.12071606E+01  9.59429953E+00 -2.12873024E-01  7.50250712E+00
  15   15   7      O    8   --   9.04522503E+01  9.50879013E+00  8.61016276E-01  7.55100391E+00
  16   16   10     O    8   --   8.92220623E+01  9.49497355E+00 -2.66619600E-01  7.52558468E+00
  17   17   8      O    8   --   8.58680093E+01  9.50048234E+00  4.27513065E-01  7.53143162E+00
  18   18   11     O    8   --   8.71550658E+01  9.67492709E+00 -1.71968172E-01  7.48707263E+00
  19   19   12     O    8   --   9.26051131E+01  9.48521608E+00  1.41162113E+00  7.52527613E+00
  20   20   13     O    8   --   9.13343349E+01  9.50793713E+00  1.34598081E-01  7.51937547E+00
  21   21   14     O    8   --   8.96035762E+01  9.63518852E+00  2.81377701E+00  7.52006741E+00
  22   22   15     O    8   --   9.14450245E+01  9.48970187E+00  2.40918332E-01  7.52356017E+00
  23   23   6      O    8   --   8.98261248E+01  9.52779417E+00  1.77411406E+00  7.52488287E+00
  24   24   10     O    8   --   8.92220623E+01  9.49497355E+00 -2.66619600E-01  7.52558468E+00
  25   25   13     O    8   --   9.13343349E+01  9.50793713E+00  1.34598081E-01  7.51937547E+00
  26   26   12     O    8   --   9.26051131E+01  9.48521608E+00  1.41162113E+00  7.52527613E+00
  27   27   16     O    8   --   8.30010048E+01  9.56311231E+00 -5.34340253E-02  7.50345725E+00
  28   28   16     O    8   --   8.30010048E+01  9.56311231E+00 -5.34340253E-02  7.50345725E+00
  29   29   11     O    8   --   8.71550658E+01  9.67492709E+00 -1.71968172E-01  7.48707263E+00
  30   30   9      O    8   --   8.12071606E+01  9.59429953E+00 -2.12873024E-01  7.50250712E+00
  31   31   15     O    8   --   9.14450245E+01  9.48970187E+00  2.40918332E-01  7.52356017E+00
  32   32   14     O    8   --   8.96035762E+01  9.63518852E+00  2.81377701E+00  7.52006741E+00
  33   33   17     Ga   31  --   4.85632688E+01  2.77573827E+01  1.74554184E-01  1.09424749E+01
  34   34   18     Ga   31  --   4.73223489E+01  2.91327538E+01 -1.26549371E+00  1.09419837E+01
  35   35   19     Ga   31  --   4.79364387E+01  2.83696907E+01 -2.36222765E+00  1.09425919E+01
  36   36   17     Ga   31  --   4.85632688E+01  2.77573827E+01  1.74554184E-01  1.09424749E+01
  37   37   19     Ga   31  --   4.79364387E+01  2.83696907E+01 -2.36222765E+00  1.09425919E+01
  38   38   20     Y    39  --   8.09961326E+01  5.37100092E+01 -2.35948980E+00  8.71138278E+00
  39   39   21     Y    39  --   8.76094147E+01  4.60851709E+01 -4.50646152E+00  8.66864599E+00
  40   40   22     Y    39  --   8.55785726E+01  4.09104481E+01 -1.76762804E+00  8.68290007E+00
------------------------------------------------------------------------------------------------
  Sum                            2.68943782E+03  5.31744946E+02 -5.70192782E-11  2.66000005E+02
```

critic2 took 5.1 s, reading the grids included, with 16 threads (Intel(R) Xeon(R) Processor).

Then they were found with those settings in the hybrid HSE06.

```
       N       E                     dE             d eps       ncg     rms          rms(c)
DAV:   1    -0.371076559731E+03   -0.37108E+03   -0.33156E+00  2872   0.147E+01    0.408E+00
DAV:   2    -0.371122722840E+03   -0.46163E-01   -0.41104E-01  2472   0.351E+00    0.350E+00
DAV:   3    -0.371117829589E+03    0.48933E-02   -0.32503E-02  2824   0.915E-01    0.276E+00
DAV:   4    -0.371116519526E+03    0.13101E-02   -0.74359E-03  2472   0.409E-01    0.213E+00
DAV:   5    -0.371116177954E+03    0.34157E-03   -0.19613E-03  1664   0.190E-01    0.162E+00
DAV:   6    -0.371116137657E+03    0.40298E-04   -0.10783E-03  1392   0.139E-01    0.124E+00
DAV:   7    -0.371116201795E+03   -0.64138E-04   -0.77853E-04  1328   0.146E-01    0.948E-01
DAV:   8    -0.371116297946E+03   -0.96151E-04   -0.71680E-04  1248   0.122E-01    0.734E-01
DAV:   9    -0.371116384394E+03   -0.86448E-04   -0.46172E-04  1080   0.124E-01    0.567E-01
DAV:  10    -0.371116452489E+03   -0.68096E-04   -0.38521E-04  1072   0.953E-02    0.446E-01
DAV:  11    -0.371116503078E+03   -0.50588E-04   -0.28691E-04  1056   0.101E-01    0.347E-01
DAV:  12    -0.371116540467E+03   -0.37389E-04   -0.22700E-04  1056   0.702E-02    0.275E-01
DAV:  13    -0.371116566983E+03   -0.26515E-04   -0.16588E-04  1056   0.769E-02    0.214E-01
DAV:  14    -0.371116585614E+03   -0.18631E-04   -0.12775E-04  1056   0.508E-02
   1 F= -.37111659E+03 E0= -.37111659E+03  d E =-.131508E-18
```

```
* Integrated atomic properties
# Integrable properties 1 to 4
# Id   cp   ncp   Name  Z   mult     Volume            Pop             Lap          electrons
  1    1    1      B    5   --   9.90678286E+00  2.61228864E+00  5.38868600E-02  6.17294772E-01
  2    2    2      B    5   --   9.74506179E+00  2.60135108E+00  4.68984710E-03  6.11795179E-01
  3    3    2      B    5   --   9.74506165E+00  2.60135108E+00  4.68988943E-03  6.11795182E-01
  4    4    1      B    5   --   9.90678277E+00  2.61228864E+00  5.38868541E-02  6.17294779E-01
  5    5    3      B    5   --   1.04211803E+01  2.61418428E+00  3.60848916E-02  6.13234511E-01
  6    6    3      B    5   --   1.04211803E+01  2.61418430E+00  3.60848924E-02  6.13234522E-01
  7    7    4      B    5   --   1.01560601E+01  2.61150208E+00  2.97031988E-02  6.19892000E-01
  8    8    4      B    5   --   1.01560601E+01  2.61150208E+00  2.97032038E-02  6.19892001E-01
  9    9    5      O    8   --   8.64788610E+01  9.46446604E+00  6.23373016E-02  7.49537193E+00
  10   10   6      O    8   --   8.98365566E+01  9.52945087E+00  1.83595710E+00  7.52640869E+00
  11   11   7      O    8   --   9.05177489E+01  9.51261626E+00  8.33998677E-01  7.55472645E+00
  12   12   5      O    8   --   8.64788614E+01  9.46446599E+00  6.23365249E-02  7.49537193E+00
  13   13   8      O    8   --   8.58724418E+01  9.50243475E+00  5.79019269E-01  7.53322655E+00
  14   14   9      O    8   --   8.12110875E+01  9.59495119E+00 -1.92044326E-01  7.50319021E+00
  15   15   7      O    8   --   9.05177490E+01  9.51261625E+00  8.33997459E-01  7.55472645E+00
  16   16   10     O    8   --   8.93084940E+01  9.49667171E+00 -2.67238781E-02  7.52733220E+00
  17   17   8      O    8   --   8.58724414E+01  9.50243475E+00  5.79020019E-01  7.53322656E+00
  18   18   11     O    8   --   8.72134632E+01  9.67620867E+00 -1.92347314E-01  7.48843598E+00
  19   19   12     O    8   --   9.27228408E+01  9.48802549E+00  1.51757944E+00  7.52806601E+00
  20   20   13     O    8   --   9.14183455E+01  9.50980447E+00  2.14798810E-01  7.52122818E+00
  21   21   14     O    8   --   8.97000168E+01  9.63740072E+00  2.70510331E+00  7.52238042E+00
  22   22   15     O    8   --   9.15560214E+01  9.49208754E+00  3.79721507E-01  7.52599818E+00
  23   23   6      O    8   --   8.98365569E+01  9.52945087E+00  1.83595703E+00  7.52640865E+00
  24   24   10     O    8   --   8.93084940E+01  9.49667175E+00 -2.67243470E-02  7.52733219E+00
  25   25   13     O    8   --   9.14183463E+01  9.50980443E+00  2.14799703E-01  7.52122819E+00
  26   26   12     O    8   --   9.27228406E+01  9.48802547E+00  1.51757901E+00  7.52806597E+00
  27   27   16     O    8   --   8.30261825E+01  9.56535058E+00 -7.18568357E-02  7.50562423E+00
  28   28   16     O    8   --   8.30261820E+01  9.56535059E+00 -7.18565832E-02  7.50562417E+00
  29   29   11     O    8   --   8.72134642E+01  9.67620866E+00 -1.92346948E-01  7.48843606E+00
  30   30   9      O    8   --   8.12110873E+01  9.59495121E+00 -1.92045031E-01  7.50319025E+00
  31   31   15     O    8   --   9.15560211E+01  9.49208755E+00  3.79722915E-01  7.52599818E+00
  32   32   14     O    8   --   8.97000170E+01  9.63740074E+00  2.70510244E+00  7.52238045E+00
  33   33   17     Ga   31  --   4.81545066E+01  2.77405703E+01  1.55736082E-01  1.09259512E+01
  34   34   18     Ga   31  --   4.69582636E+01  2.91184581E+01 -1.33716287E+00  1.09279480E+01
  35   35   19     Ga   31  --   4.75497346E+01  2.83537138E+01 -2.26302015E+00  1.09269278E+01
  36   36   17     Ga   31  --   4.81545070E+01  2.77405703E+01  1.55736779E-01  1.09259512E+01
  37   37   19     Ga   31  --   4.75497357E+01  2.83537139E+01 -2.26302138E+00  1.09269278E+01
  38   38   20     Y    39  --   8.06329340E+01  5.36855746E+01 -2.74218456E+00  8.68701746E+00
  39   39   21     Y    39  --   8.71297009E+01  4.60539104E+01 -5.07132295E+00  8.63757273E+00
  40   40   22     Y    39  --   8.51261480E+01  4.08806172E+01 -2.17457583E+00  8.65329796E+00
------------------------------------------------------------------------------------------------
  Sum                            2.68943782E+03  5.31744717E+02 -2.90558688E-11  2.66000005E+02
```

The error bar is the root of the sum of the squares of the two changes in each element's mean. It covers the settings and the choice between these two functionals, and not the choice of how to divide space.

| Element | First run (e) | Lighter settings (e) | HSE06 (e) | ± |
| --- | --- | --- | --- | --- |
| Y | +2.311 | +2.312 | +2.341 | 0.028 |
| Ga | +2.061 | +2.058 | +2.073 | 0.016 |
| B | +2.410 | +2.399 | +2.384 | 0.018 |
| O | -1.522 | -1.517 | -1.519 | 0.005 |

Hirshfeld's rule divides space otherwise. It shares the density at each point among the atoms in proportion to their free, neutral densities, and usually gives smaller charges. Here it was applied to the smooth valence density of the first run.

```
* Integrated atomic properties
# Integrable properties 1 to 4
# Id   cp   ncp   Name  Z   mult     Volume            Pop             Lap          electrons
  1    1    1      B    5   --   6.19578737E+01  4.73655418E+00  4.00612334E+00  2.76677805E+00
  2    2    2      B    5   --   6.16991287E+01  4.73279982E+00  4.02928016E+00  2.76337389E+00
  3    3    2      B    5   --   6.16991287E+01  4.73279982E+00  4.02928016E+00  2.76337389E+00
  4    4    1      B    5   --   6.19578737E+01  4.73655418E+00  4.00612334E+00  2.76677805E+00
  5    5    3      B    5   --   6.49892177E+01  4.74078161E+00  4.10663114E+00  2.75200949E+00
  6    6    3      B    5   --   6.49892177E+01  4.74078161E+00  4.10663114E+00  2.75200949E+00
  7    7    4      B    5   --   6.23497111E+01  4.73493451E+00  4.06996147E+00  2.76572295E+00
  8    8    4      B    5   --   6.23497111E+01  4.73493451E+00  4.06996147E+00  2.76572295E+00
  9    9    5      O    8   --   5.04796330E+01  8.25190072E+00 -2.73537891E+00  6.25874480E+00
  10   10   6      O    8   --   5.12557746E+01  8.26934104E+00 -2.82251392E+00  6.28398299E+00
  11   11   7      O    8   --   5.10829064E+01  8.33556740E+00 -2.94951379E+00  6.30790008E+00
  12   12   5      O    8   --   5.04796330E+01  8.25190072E+00 -2.73537891E+00  6.25874480E+00
  13   13   8      O    8   --   4.92420952E+01  8.27275434E+00 -2.90991323E+00  6.26739868E+00
  14   14   9      O    8   --   4.77596649E+01  8.30247462E+00 -2.80748534E+00  6.24558071E+00
  15   15   7      O    8   --   5.10829064E+01  8.33556740E+00 -2.94951379E+00  6.30790008E+00
  16   16   10     O    8   --   5.13424180E+01  8.26598280E+00 -2.82121884E+00  6.27508633E+00
  17   17   8      O    8   --   4.92420952E+01  8.27275434E+00 -2.90991323E+00  6.26739868E+00
  18   18   11     O    8   --   5.06066737E+01  8.35704143E+00 -2.76593466E+00  6.25086522E+00
  19   19   12     O    8   --   5.27299101E+01  8.27362695E+00 -2.82925396E+00  6.28075358E+00
  20   20   13     O    8   --   5.24376020E+01  8.29647027E+00 -2.80314999E+00  6.27767805E+00
  21   21   14     O    8   --   5.12088597E+01  8.28215163E+00 -2.82560988E+00  6.27086430E+00
  22   22   15     O    8   --   5.19409663E+01  8.25807429E+00 -2.85419751E+00  6.27088640E+00
  23   23   6      O    8   --   5.12557746E+01  8.26934104E+00 -2.82251392E+00  6.28398299E+00
  24   24   10     O    8   --   5.13424180E+01  8.26598280E+00 -2.82121884E+00  6.27508633E+00
  25   25   13     O    8   --   5.24376020E+01  8.29647027E+00 -2.80314999E+00  6.27767805E+00
  26   26   12     O    8   --   5.27299101E+01  8.27362695E+00 -2.82925396E+00  6.28075358E+00
  27   27   16     O    8   --   4.87807635E+01  8.26386900E+00 -2.83548642E+00  6.24970709E+00
  28   28   16     O    8   --   4.87807635E+01  8.26386900E+00 -2.83548642E+00  6.24970709E+00
  29   29   11     O    8   --   5.06066737E+01  8.35704143E+00 -2.76593466E+00  6.25086522E+00
  30   30   9      O    8   --   4.77596649E+01  8.30247462E+00 -2.80748534E+00  6.24558071E+00
  31   31   15     O    8   --   5.19409663E+01  8.25807429E+00 -2.85419751E+00  6.27088640E+00
  32   32   14     O    8   --   5.12088597E+01  8.28215163E+00 -2.82560988E+00  6.27086430E+00
  33   33   17     Ga   31  --   9.99564164E+01  2.96251628E+01  3.88401262E+00  1.24617813E+01
  34   34   18     Ga   31  --   9.70621866E+01  3.11722613E+01  3.84306177E+00  1.24753219E+01
  35   35   19     Ga   31  --   9.87321080E+01  3.44702442E+01  3.72976091E+00  1.24624564E+01
  36   36   17     Ga   31  --   9.99564164E+01  2.96251628E+01  3.88401262E+00  1.24617813E+01
  37   37   19     Ga   31  --   9.87321080E+01  3.44702442E+01  3.72976091E+00  1.24624564E+01
  38   38   20     Y    39  --   1.57405079E+02  4.12207021E+01  5.55284565E+00  1.04170853E+01
  39   39   21     Y    39  --   1.60095289E+02  1.02791769E+02  5.43987929E+00  1.03339683E+01
  40   40   22     Y    39  --   1.57771821E+02  3.70364090E+01  5.43198688E+00  1.03504814E+01
------------------------------------------------------------------------------------------------
  Sum                            2.68943782E+03  5.77160605E+02 -1.43244794E-09  2.65999998E+02
```

critic2 took 18.8 s, reading the grids included, with 16 threads (AMD EPYC).

| Element | Valence | Mean N | Hirshfeld charge (e) | Bader charge (e) |
| --- | --- | --- | --- | --- |
| Y | 11 | 10.367 | +0.633 | +2.311 |
| Ga | 13 | 12.465 | +0.535 | +2.061 |
| B | 3 | 2.762 | +0.238 | +2.410 |
| O | 6 | 6.270 | -0.270 | -1.522 |

The nominal charges are oxidation states that were assumed with the composition, and not calculated, so they need not be this structure's. Against them the mean Bader charges are Y +2.31 for +3 (77%), Ga +2.06 for +3 (69%), B +2.41 for +3 (80%) and O -1.52 for -2 (76%).

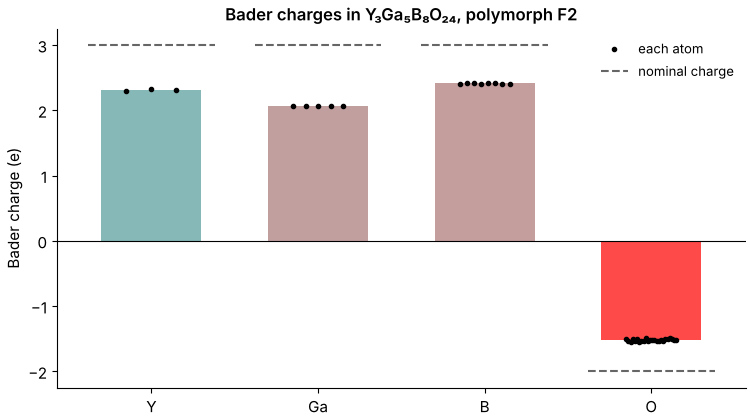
The Bader charge of each atom (dots) and each element's mean (bars), with the assumed nominal charges (dashed).

Neighbours are pairs with no third atom in the sphere that they span, and within 1.2 times either atom's nearest distance, with each distance scaled by the two covalent radii. A contact with under a fifth of the density of the densest one between the same elements is left out, as is one whose line dips twice. Along each pair's straight line the density of all electrons was interpolated, and its least value found. That lies close to the bond critical point of an unbent bond. It is low where closed shells touch, and higher where electrons are shared. Its place divides the distance into two radii.

| Pair | Distance (Å) | In the cell | Least density (e/Å³) | First radius (Å) | Second radius (Å) |
| --- | --- | --- | --- | --- | --- |
| B2–O5 | 1.358 | 2 | 1.462 | 0.45 | 0.91 |
| B2–O3 | 1.358 | 2 | 1.457 | 0.45 | 0.91 |
| B1–O6 | 1.365 | 2 | 1.450 | 0.45 | 0.91 |
| B3–O2 | 1.366 | 2 | 1.425 | 0.45 | 0.92 |
| B2–O10 | 1.368 | 2 | 1.426 | 0.45 | 0.92 |
| B3–O1 | 1.368 | 2 | 1.436 | 0.45 | 0.92 |
| B1–O4 | 1.369 | 2 | 1.416 | 0.45 | 0.92 |
| B4–O9 | 1.375 | 2 | 1.410 | 0.45 | 0.92 |
| B1–O11 | 1.381 | 2 | 1.382 | 0.46 | 0.93 |
| B4–O12 | 1.384 | 2 | 1.366 | 0.46 | 0.93 |
| B4–O8 | 1.386 | 2 | 1.371 | 0.46 | 0.93 |
| B3–O7 | 1.387 | 2 | 1.360 | 0.46 | 0.93 |
| Ga3–O10 | 1.931 | 2 | 0.654 | 0.93 | 1.00 |
| Ga1–O9 | 1.941 | 2 | 0.644 | 0.93 | 1.01 |
| Ga2–O6 | 1.943 | 2 | 0.637 | 0.93 | 1.01 |
| Ga1–O11 | 1.950 | 2 | 0.627 | 0.94 | 1.01 |
| Ga3–O7 | 1.970 | 2 | 0.606 | 0.95 | 1.02 |
| Ga2–O1 | 1.976 | 2 | 0.592 | 0.95 | 1.03 |
| Ga3–O2 | 1.978 | 2 | 0.582 | 0.95 | 1.03 |
| Ga3–O8 | 1.979 | 2 | 0.588 | 0.95 | 1.03 |
| Ga2–O5 | 1.980 | 2 | 0.582 | 0.95 | 1.03 |
| Ga3–O4 | 1.984 | 2 | 0.579 | 0.95 | 1.03 |
| Ga1–O5 | 1.993 | 2 | 0.568 | 0.96 | 1.04 |
| Ga1–O1 | 2.013 | 2 | 0.541 | 0.97 | 1.05 |
| Ga1–O12 | 2.022 | 2 | 0.536 | 0.97 | 1.05 |
| Ga1–O7 | 2.026 | 2 | 0.529 | 0.97 | 1.05 |
| Ga3–O12 | 2.059 | 2 | 0.487 | 0.99 | 1.07 |
| Y1–O3 | 2.158 | 2 | 0.538 | 1.12 | 1.04 |
| Y1–O2 | 2.205 | 2 | 0.490 | 1.15 | 1.06 |
| Y3–O3 | 2.215 | 2 | 0.480 | 1.15 | 1.06 |
| Y1–O4 | 2.238 | 2 | 0.451 | 1.16 | 1.07 |
| Y2–O10 | 2.333 | 2 | 0.371 | 1.19 | 1.14 |
| Y3–O11 | 2.339 | 2 | 0.366 | 1.19 | 1.15 |
| Y2–O6 | 2.363 | 2 | 0.340 | 1.21 | 1.16 |
| Y2–O8 | 2.373 | 2 | 0.339 | 1.21 | 1.16 |
| Y3–O9 | 2.424 | 2 | 0.297 | 1.24 | 1.19 |

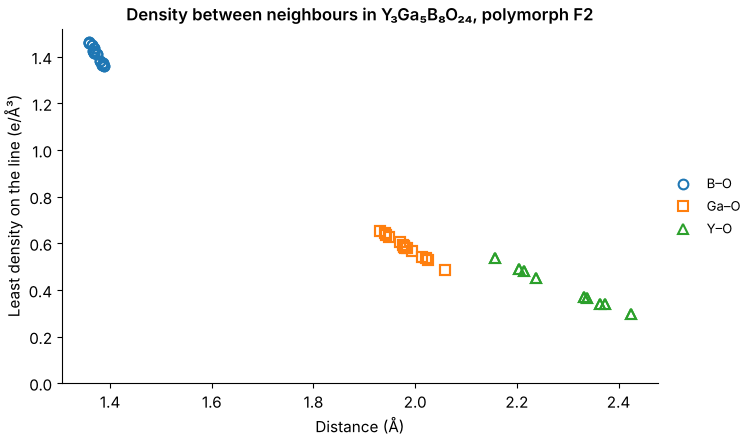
The least electron density on the straight line between each pair of neighbours, against their distance.

This is the density in e/Å³ along the densest contact of each pair of elements, against the share of the way from the first atom to the second.

| Share | B–O, 1.36 Å | Ga–O, 1.93 Å | Y–O, 2.16 Å |
| --- | --- | --- | --- |
| 0.15 | 12.3 | 48.4 | 32 |
| 0.20 | 4.37 | 21.6 | 8.41 |
| 0.25 | 2.1 | 8.67 | 4.44 |
| 0.30 | 1.52 | 3.55 | 2.92 |
| 0.35 | 1.48 | 1.63 | 1.84 |
| 0.40 | 1.62 | 0.92 | 1.12 |
| 0.45 | 1.87 | 0.68 | 0.718 |
| 0.50 | 2.2 | 0.665 | 0.554 |
| 0.55 | 2.62 | 0.788 | 0.561 |
| 0.60 | 3.17 | 1.06 | 0.721 |
| 0.65 | 3.9 | 1.52 | 1.06 |
| 0.70 | 4.79 | 2.24 | 1.68 |
| 0.75 | 5.84 | 3.33 | 2.68 |
| 0.80 | 7.22 | 4.84 | 4.23 |
| 0.85 | 11.8 | 6.74 | 6.29 |

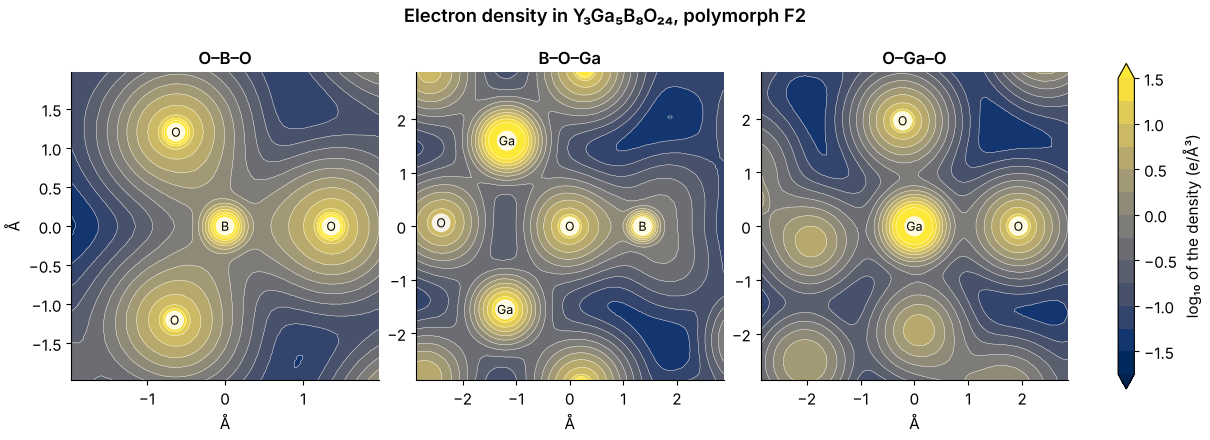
The density of all electrons in planes through O–B–O, B–O–Ga and O–Ga–O, with contours a quarter of a decade apart. Atoms within 0.35 Å of a plane are labelled.

The electron localisation function, ELF, is near 1 where electrons pair, 0.5 in a uniform gas, and near 0 between closed shells. It was found from the smooth valence orbitals on a grid of 48×48×48 points, so it is only qualitative near a nucleus, and means nothing inside the cores. These are its values along the same lines.

| Share | B–O | Ga–O | Y–O |
| --- | --- | --- | --- |
| 0.25 | 0.46 | 0.05 | 0.70 |
| 0.30 | 0.67 | 0.11 | 0.67 |
| 0.35 | 0.81 | 0.16 | 0.59 |
| 0.40 | 0.86 | 0.15 | 0.43 |
| 0.45 | 0.88 | 0.15 | 0.26 |
| 0.50 | 0.89 | 0.27 | 0.17 |
| 0.55 | 0.88 | 0.52 | 0.23 |
| 0.60 | 0.86 | 0.75 | 0.48 |
| 0.65 | 0.83 | 0.84 | 0.74 |
| 0.70 | 0.77 | 0.85 | 0.85 |
| 0.75 | 0.67 | 0.83 | 0.86 |

| Pair | Mean ELF where the density is least |
| --- | --- |
| B–O | 0.76 |
| Ga–O | 0.19 |
| Y–O | 0.15 |

Only the outer shell of B counts in this ELF, which raises it beside that element even where a bond is ionic. A high value there doesn't show covalent bonding.

Its maxima above 0.6 that lie over 0.45 Å from every nucleus mark bonding pairs, lone pairs, or the closed outer shell of an anion or a cation. One this close to a heavy atom can lie inside its core. In a void with almost no density the function is unreliable. Those over 0.5 Å beyond the nearest atom's covalent radius aren't listed. This is the highest beside each site.

| Nearest site | ELF | Fractional position | Distance (Å) | Next nearest | Its distance (Å) |
| --- | --- | --- | --- | --- | --- |
| O6 | 0.89 | 0.812 0.875 0.167 | 0.67 | B1 | 0.70 |
| B3 | 0.89 | 0.750 0.688 0.833 | 0.70 | O7 | 0.70 |
| O10 | 0.89 | 0.646 0.167 0.688 | 0.69 | B2 | 0.70 |
| O5 | 0.88 | 0.208 0.229 0.750 | 0.66 | B2 | 0.72 |
| O12 | 0.88 | 0.250 0.771 0.729 | 0.68 | B4 | 0.71 |
| O8 | 0.88 | 0.667 0.125 0.312 | 0.65 | B4 | 0.75 |
| B4 | 0.88 | 0.833 0.188 0.354 | 0.66 | O9 | 0.72 |
| O2 | 0.88 | 0.667 0.771 0.688 | 0.63 | B3 | 0.74 |
| B1 | 0.88 | 0.125 0.688 0.188 | 0.66 | O11 | 0.73 |
| O3 | 0.88 | 0.729 0.312 0.625 | 0.69 | B2 | 0.70 |
| O4 | 0.88 | 0.333 0.688 0.396 | 0.60 | B1 | 1.72 |
| O9 | 0.88 | 0.958 0.271 0.417 | 0.61 | B4 | 1.67 |
| O11 | 0.88 | 0.083 0.542 0.250 | 0.57 | B1 | 1.69 |
| O1 | 0.87 | 0.042 0.188 0.125 | 0.57 | B3 | 1.65 |
| O7 | 0.87 | 0.812 0.604 0.958 | 0.63 | Ga1 | 1.66 |
| Y2 | 0.78 | 0.438 0.000 0.917 | 0.66 | O10 | 2.04 |
| Y3 | 0.78 | 0.083 0.583 0.479 | 0.75 | O3 | 1.98 |
| Y1 | 0.75 | 0.521 0.521 0.542 | 0.64 | O3 | 1.91 |

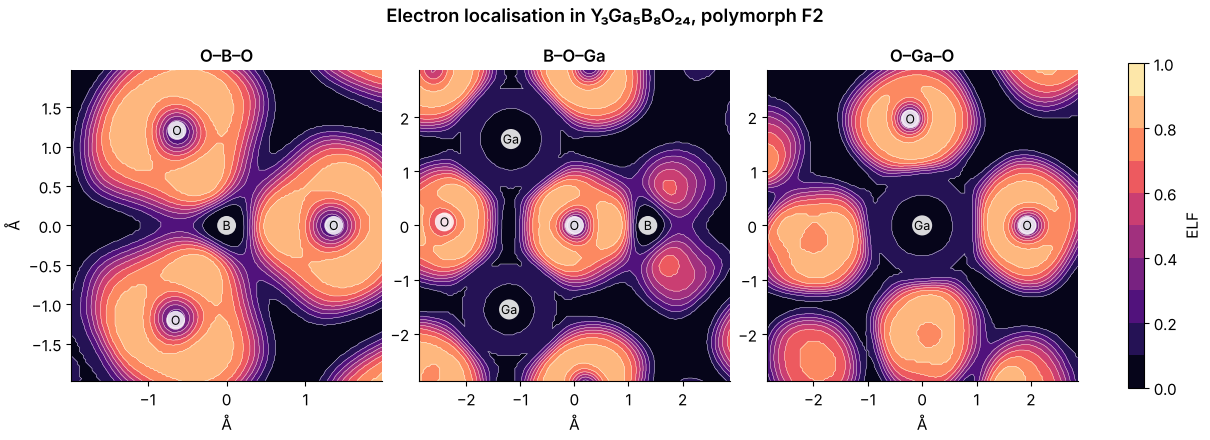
The electron localisation function of the valence electrons in planes through O–B–O, B–O–Ga and O–Ga–O. Atoms within 0.35 Å of a plane are labelled, and values inside their cores mean nothing. Any specks or ragged edges where the density is low are numerical noise.

VASP averages an electron's electrostatic energy in the smooth density over a small sphere round each nucleus. Between atoms of one element, a lower energy tends to bind the core electrons more tightly. It isn't a core level, which also feels exchange and correlation, and the true shape of the atom's own shells inside its sphere. So calculated core levels can split by more or less. These are VASP's values in eV, with the atoms in order of atomic number.

```
 average (electrostatic) potential at core
       1 -29.0772       2 -29.0168       3 -29.0168       4 -29.0772       5 -28.8901
       6 -28.8901       7 -28.9302       8 -28.9302       9-118.9177      10-118.8349
      11-119.0496      12-118.9177      13-119.1071      14-119.1246      15-119.0496
      16-119.0975      17-119.1071      18-119.0577      19-118.9541      20-118.8705
      21-119.1608      22-119.1648      23-118.8349      24-119.0975      25-118.8705
      26-118.9541      27-118.9827      28-118.9827      29-119.0577      30-119.1246
      31-119.1648      32-119.1608      33-115.4433      34-115.3485      35-115.4439
      36-115.4433      37-115.4439      38 -37.9527      39 -39.4261      40 -39.0665
```

| Site | Energy at the core (eV) | Below the element's mean (eV) | Madelung potential of the Bader charges (V) | Of the nominal charges (V) |
| --- | --- | --- | --- | --- |
| Y1 | -37.953 | -0.86 | -22.97 | -30.32 |
| Y2 | -39.426 | +0.61 | -21.41 | -28.04 |
| Y3 | -39.066 | +0.25 | -21.79 | -28.65 |
| Ga1 | -115.443 | +0.02 | -25.91 | -36.11 |
| Ga2 | -115.349 | -0.08 | -25.77 | -35.95 |
| Ga3 | -115.444 | +0.02 | -25.89 | -36.15 |
| B1 | -29.077 | +0.10 | -34.14 | -43.53 |
| B2 | -29.017 | +0.04 | -34.91 | -44.50 |
| B3 | -28.890 | -0.09 | -35.13 | -44.87 |
| B4 | -28.930 | -0.05 | -34.64 | -44.27 |
| O1 | -118.918 | -0.11 | +20.93 | +28.00 |
| O2 | -118.835 | -0.19 | +21.57 | +27.96 |
| O3 | -119.050 | +0.02 | +23.05 | +28.92 |
| O4 | -119.107 | +0.08 | +21.73 | +28.12 |
| O5 | -119.125 | +0.10 | +20.96 | +27.96 |
| O6 | -119.097 | +0.07 | +22.46 | +29.06 |
| O7 | -119.058 | +0.03 | +20.70 | +27.75 |
| O8 | -118.954 | -0.07 | +21.79 | +28.16 |
| O9 | -118.871 | -0.16 | +21.55 | +28.00 |
| O10 | -119.161 | +0.13 | +22.11 | +28.60 |
| O11 | -119.165 | +0.14 | +22.28 | +28.87 |
| O12 | -118.983 | -0.04 | +20.14 | +26.84 |

The Madelung potentials are Ewald sums over point charges at the other nuclei. A higher one binds electrons more tightly, but it leaves out the atom's own charge and the shapes of its neighbours, so it need not follow small shifts. Their energy, E = ½ Σ qV, is -23.48 eV per atom with the Bader charges and -40.23 with the nominal ones.

## Thermal expansion and heat capacity of polymorph F2

The phonons here are calculated in the learned interatomic potential that was used for the structure search.

A harmonic crystal doesn't expand. A real one does because its frequencies change with strain, so that straining it can lower the phonons' free energy at the cost of some elastic energy. Two routes are taken. The first expands to first order about the static structure, which gives every direction. The second finds the least of the free energy over several volumes, which also gives the bulk modulus against temperature, but it keeps the static shape of the cell at each volume. Neither includes the change of frequency that the phonons' own amplitudes bring.

Polymorph F2's values are those of ordering F2-1 (C2, 40 atoms) alone. It stands for 100% of the weight at 300 K, which is its own and that of any other orderings that weren't calculated and are assigned to it. It is periodic, so disorder among the sites isn't included.

### Polymorph F2

The ordering (C2, 40 atoms) was taken from DFT and relaxed again in the learned potential, since phonons need a structure at rest in the forces that are used. Its volume went from 9.963 to 9.897 Å³ per atom, a change of −0.7%, and the furthest that an atom moved within the cell was 0.008 Å. The conventional cell is then a = 11.502, b = 9.536 and c = 7.463 Å, with α = 90.0°, β = 104.7° and γ = 90.0°.

The force constants come from moving each of the 40 atoms of the primitive cell by ±0.02 Å along three axes, in a supercell of 3560 atoms whose shortest repeat is 34.9 Å. On a mesh of 8×8×8 wave vectors, which avoids Γ, the frequencies reach 44.43 THz and average 16.32 THz. As interpolated, the lowest is imaginary, at 1.01i THz, and the 0.08% of the modes that are imaginary or under 0.1 THz are left out of every sum.

The softest interpolated modes were calculated again in supercells that hold their wave vectors, which are given in the conventional cell's reciprocal axes.

| q | Atoms in the supercell | Lowest mode as interpolated (THz) | Calculated directly (THz) |
| --- | --- | --- | --- |
| (1, 0, 0) | 80 | 1.05i | 1.08i |

The mesh's modes are spread as follows, per atom of the crystal. Each mode is divided among the elements by their shares of its kinetic energy.

| Frequency (THz) | All | B | O | Ga | Y |
| --- | --- | --- | --- | --- | --- |
| 0.00 to 1.48 | 0.0213 | 0.0012 | 0.0110 | 0.0045 | 0.0046 |
| 1.48 to 2.96 | 0.0988 | 0.0039 | 0.0342 | 0.0172 | 0.0436 |
| 2.96 to 4.44 | 0.1714 | 0.0056 | 0.0490 | 0.0495 | 0.0672 |
| 4.44 to 5.92 | 0.2164 | 0.0105 | 0.0922 | 0.0782 | 0.0355 |
| 5.92 to 7.41 | 0.2741 | 0.0129 | 0.1445 | 0.0890 | 0.0277 |
| 7.41 to 8.89 | 0.2636 | 0.0145 | 0.1698 | 0.0614 | 0.0179 |
| 8.89 to 10.37 | 0.1941 | 0.0125 | 0.1470 | 0.0275 | 0.0071 |
| 10.37 to 11.85 | 0.2115 | 0.0229 | 0.1608 | 0.0202 | 0.0076 |
| 11.85 to 13.33 | 0.1702 | 0.0245 | 0.1283 | 0.0125 | 0.0048 |
| 13.33 to 14.81 | 0.1259 | 0.0215 | 0.0935 | 0.0070 | 0.0039 |
| 14.81 to 16.29 | 0.0501 | 0.0093 | 0.0371 | 0.0015 | 0.0022 |
| 16.29 to 17.77 | 0.0089 | 0.0009 | 0.0080 | 0.0000 | 0.0000 |
| 17.77 to 19.26 | 0.1215 | 0.0112 | 0.1090 | 0.0009 | 0.0005 |
| 19.26 to 20.74 | 0.2056 | 0.0229 | 0.1796 | 0.0023 | 0.0008 |
| 20.74 to 22.22 | 0.1157 | 0.0434 | 0.0710 | 0.0009 | 0.0004 |
| 22.22 to 23.70 | 0.1440 | 0.0897 | 0.0534 | 0.0006 | 0.0003 |
| 23.70 to 25.18 | 0.0043 | 0.0025 | 0.0017 | 0.0001 | 0.0000 |
| 28.14 to 29.62 | 0.0698 | 0.0006 | 0.0689 | 0.0003 | 0.0000 |
| 29.62 to 31.11 | 0.1302 | 0.0019 | 0.1276 | 0.0005 | 0.0002 |
| 35.55 to 37.03 | 0.0501 | 0.0371 | 0.0129 | 0.0001 | 0.0000 |
| 37.03 to 38.51 | 0.1036 | 0.0751 | 0.0283 | 0.0001 | 0.0000 |
| 38.51 to 39.99 | 0.0994 | 0.0722 | 0.0270 | 0.0001 | 0.0001 |
| 39.99 to 41.47 | 0.0890 | 0.0635 | 0.0253 | 0.0001 | 0.0001 |
| 41.47 to 42.96 | 0.0296 | 0.0205 | 0.0091 | 0.0000 | 0.0000 |
| 42.96 to 44.44 | 0.0283 | 0.0192 | 0.0090 | 0.0000 | 0.0000 |

#### Heat capacity and entropy

With x = hν/kT, a mode adds k·x²eˣ/(eˣ − 1)² to the heat capacity, k[x/(eˣ − 1) − ln(1 − e⁻ˣ)] to the entropy, and hν/2 + kT ln(1 − e⁻ˣ) to the free energy. These are averaged over the mesh, and given per atom. The mean square frequency is 400.70 THz², which corresponds to a Debye temperature of (h/k)·√(5⟨ν²⟩/3) = 1240 K.

| T (K) | Free energy (meV) | Energy (meV) | Entropy (k) | Cv (k) | Cv (J/(g K)) |
| --- | --- | --- | --- | --- | --- |
| 0 | 101.22 | 101.22 | 0.0000 | 0.0000 | 0.0000 |
| 30 | 101.20 | 101.27 | 0.0300 | 0.0737 | 0.0226 |
| 40 | 101.16 | 101.36 | 0.0596 | 0.1378 | 0.0422 |
| 50 | 101.09 | 101.52 | 0.0985 | 0.2161 | 0.0662 |
| 75 | 100.75 | 102.22 | 0.2285 | 0.4455 | 0.1365 |
| 100 | 100.08 | 103.44 | 0.3892 | 0.6807 | 0.2085 |
| 125 | 99.06 | 105.14 | 0.5647 | 0.8966 | 0.2746 |
| 150 | 97.65 | 107.28 | 0.7455 | 1.0881 | 0.3333 |
| 200 | 93.66 | 112.69 | 1.1040 | 1.4065 | 0.4308 |
| 250 | 88.16 | 119.31 | 1.4459 | 1.6582 | 0.5079 |
| 300 | 81.23 | 126.91 | 1.7668 | 1.8611 | 0.5700 |
| 350 | 72.96 | 135.29 | 2.0666 | 2.0270 | 0.6209 |
| 400 | 63.45 | 144.33 | 2.3465 | 2.1638 | 0.6628 |
| 450 | 52.77 | 153.91 | 2.6081 | 2.2772 | 0.6975 |
| 500 | 41.00 | 163.93 | 2.8530 | 2.3715 | 0.7264 |
| 600 | 14.45 | 185.02 | 3.2990 | 2.5163 | 0.7708 |
| 700 | −15.71 | 207.18 | 3.6950 | 2.6193 | 0.8023 |
| 800 | −49.11 | 230.09 | 4.0499 | 2.6941 | 0.8252 |
| 900 | −85.41 | 253.55 | 4.3706 | 2.7496 | 0.8422 |
| 1000 | −124.35 | 277.43 | 4.6626 | 2.7916 | 0.8551 |

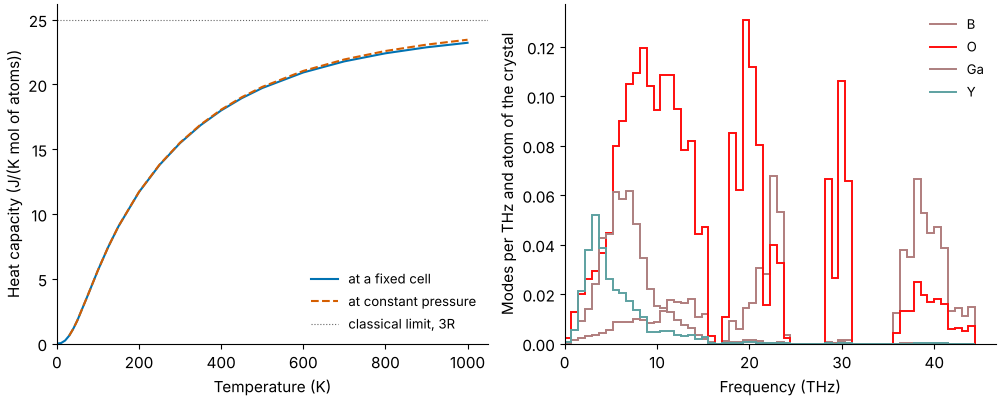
The lattice's heat capacity in F2 (left), and the density of the phonons from which it comes, divided among the elements by their shares of each mode's kinetic energy (right).

#### Stiffness

The cell was strained by ±0.6% in each of the six Voigt directions, with shears as engineering strains, and its atoms were relaxed each time. x, y and z are the Cartesian axes in which the conventional cell's unit vectors are a = (1.000, 0.000, 0.000), b = (0.000, 1.000, 0.000), c = (−0.254, 0.000, 0.967). Stresses are in GPa, and positive in tension.

| Strain | xx | yy | zz | yz | xz | xy | Energy (meV/atom) | Largest shift (Å) |
| --- | --- | --- | --- | --- | --- | --- | --- | --- |
| +xx | 1.409 | 0.667 | 0.906 | 0.000 | 0.090 | 0.000 | 0.262 | 0.007 |
| −xx | −1.447 | −0.696 | −0.936 | 0.000 | −0.096 | 0.000 | 0.267 | 0.008 |
| +yy | 0.669 | 2.242 | 0.992 | 0.000 | 0.087 | 0.000 | 0.422 | 0.010 |
| −yy | −0.691 | −2.308 | −1.036 | 0.000 | −0.080 | 0.000 | 0.431 | 0.011 |
| +zz | 0.901 | 1.004 | 1.634 | 0.000 | 0.233 | 0.000 | 0.308 | 0.019 |
| −zz | −0.942 | −1.026 | −1.636 | 0.000 | −0.229 | 0.000 | 0.308 | 0.021 |
| +yz | 0.001 | −0.016 | 0.006 | 0.395 | 0.008 | −0.113 | 0.073 | 0.022 |
| −yz | 0.000 | −0.016 | 0.006 | −0.394 | 0.008 | 0.113 | 0.073 | 0.022 |
| +xz | 0.089 | 0.081 | 0.228 | 0.000 | 0.515 | 0.000 | 0.096 | 0.007 |
| −xz | −0.096 | −0.084 | −0.237 | 0.000 | −0.519 | 0.000 | 0.101 | 0.007 |
| +xy | 0.003 | −0.001 | 0.008 | −0.113 | 0.003 | 0.114 | 0.026 | 0.021 |
| −xy | 0.003 | 0.000 | 0.008 | 0.113 | 0.003 | −0.114 | 0.021 | 0.021 |

Each column of the stiffness is the difference between two such stresses over 0.012. So C₁₁ = (1.409 − (−1.447))/0.012 = 237.9 GPa. Making the matrix symmetric and giving it the relaxed structure's symmetry changes no entry by more than 0.2 GPa.

| C (GPa) | xx | yy | zz | yz | xz | xy |
| --- | --- | --- | --- | --- | --- | --- |
| xx | 237.9 | 113.5 | 153.5 | 0.0 | 15.4 | 0.0 |
| yy | 113.5 | 379.2 | 169.1 | 0.0 | 13.8 | 0.0 |
| zz | 153.5 | 169.1 | 272.5 | 0.0 | 38.6 | 0.0 |
| yz | 0.0 | 0.0 | 0.0 | 65.7 | 0.0 | −18.8 |
| xz | 15.4 | 13.8 | 38.6 | 0.0 | 86.2 | 0.0 |
| xy | 0.0 | 0.0 | 0.0 | −18.8 | 0.0 | 19.1 |

Its least eigenvalue is 12.4 GPa, so it resists every strain. Its inverse is the compliance S, and one over the sum of S's upper left nine entries is the static bulk modulus under even pressure, 182.5 GPa.

#### Grüneisen parameters

The force constants were calculated again in each of the twelve strained cells. A mode with eigenvector e and angular frequency ω then has γᵢ = −⟨e|∂D/∂εᵢ|e⟩/(2ω²) = −∂ln ω/∂εᵢ, where D is the dynamical matrix, and its volume parameter is the mean of γ along x, y and z. The optical modes at Γ are these. Each tensor is given the relaxed structure's symmetry, since a supercell can have less. Modes within 0.005 THz share their mean. No separate long-range electric term is added to the phonons, so the splitting of longitudinal from transverse optical modes is missing at Γ and rough near it.

| Mode | THz | Mostly | γ xx | γ yy | γ zz | γ volume |
| --- | --- | --- | --- | --- | --- | --- |
| 4 | 1.49 | O 43% | −9.68 | −15.48 | −12.54 | −12.57 |
| 5 | 2.53 | Y 54% | −2.87 | 2.70 | −5.73 | −1.97 |
| 6 | 2.86 | Y 52% | −2.40 | −4.16 | −4.21 | −3.59 |
| 7 | 3.06 | O 44% | −0.42 | −2.03 | −1.53 | −1.33 |
| 8 | 3.15 | Y 71% | 1.21 | 1.37 | −0.72 | 0.62 |
| 9 | 3.34 | Y 59% | 0.96 | 0.02 | −1.97 | −0.33 |
| 10 | 4.04 | Y 43% | 0.47 | 0.19 | 0.31 | 0.32 |
| 11 | 4.23 | Y 45% | 0.83 | 1.98 | 1.27 | 1.36 |
| 12 | 4.41 | O 56% | 0.18 | −0.67 | −0.20 | −0.23 |
| 13 | 4.51 | O 41% | −0.23 | −0.76 | 0.12 | −0.29 |
| 14 | 4.60 | O 40% | 0.06 | −0.74 | 0.56 | −0.04 |
| 15 | 4.73 | O 50% | −0.18 | 1.65 | 0.20 | 0.56 |
| 16 | 4.90 | Ga 53% | 0.20 | 0.70 | 0.80 | 0.56 |
| 17 | 5.21 | Ga 56% | 0.49 | 0.38 | 0.07 | 0.32 |
| 18 | 5.28 | Ga 60% | 1.10 | 0.71 | 1.29 | 1.03 |
| 19 | 5.35 | O 73% | −0.03 | −1.07 | −0.48 | −0.53 |
| 20 | 5.59 | O 56% | 0.11 | −0.34 | −0.33 | −0.19 |
| 21 | 5.64 | O 46% | 0.81 | 0.27 | 0.28 | 0.46 |
| 22 | 5.92 | O 60% | 0.43 | −0.09 | 0.30 | 0.21 |
| 23 | 6.07 | O 49% | 0.59 | 0.60 | 0.52 | 0.57 |
| 24 | 6.20 | O 65% | −0.14 | 0.35 | −0.15 | 0.02 |
| 25 | 6.41 | O 57% | 1.27 | −0.56 | 0.36 | 0.36 |
| 26 | 6.71 | O 53% | 0.68 | 0.95 | 0.44 | 0.69 |
| 27 | 6.74 | O 46% | 1.51 | 1.15 | 0.59 | 1.08 |
| 28 | 6.78 | O 56% | 1.23 | 0.94 | 0.42 | 0.86 |
| 29 | 6.92 | O 58% | 0.42 | 0.63 | 0.68 | 0.58 |
| 30 | 7.18 | O 60% | 1.25 | 0.23 | 0.93 | 0.80 |
| 31 | 7.28 | O 75% | 0.72 | 0.63 | 0.56 | 0.64 |
| 32 | 7.41 | O 61% | 0.46 | 1.25 | 0.85 | 0.86 |
| 33 | 7.49 | O 55% | 1.38 | 0.45 | 0.75 | 0.86 |
| 34 | 7.50 | O 57% | 1.50 | 1.42 | 1.38 | 1.44 |
| 35 | 7.91 | O 73% | 0.83 | 0.74 | −0.01 | 0.52 |
| 36 | 7.93 | O 60% | 0.55 | 0.35 | 0.45 | 0.45 |
| 37 | 8.06 | O 49% | 0.99 | 1.35 | 0.79 | 1.04 |
| 38 | 8.11 | O 55% | 1.12 | 1.04 | 1.07 | 1.07 |
| 39 | 8.28 | O 60% | 1.83 | 0.35 | 0.81 | 1.00 |
| 40 | 8.74 | O 81% | 0.84 | 0.92 | 0.07 | 0.61 |
| 41 | 8.77 | O 53% | 1.36 | 1.87 | 1.90 | 1.71 |
| 42 | 8.95 | O 49% | 0.86 | 1.88 | 1.11 | 1.28 |
| 43 | 8.97 | O 85% | 1.14 | 0.61 | 1.01 | 0.92 |
| 44 | 9.13 | O 74% | 1.26 | 1.26 | 1.05 | 1.19 |
| 45 | 9.25 | O 46% | 1.45 | 1.54 | 1.49 | 1.49 |
| 46 | 9.56 | O 64% | 1.43 | 0.63 | 1.16 | 1.07 |
| 47 | 9.61 | O 84% | 1.16 | 1.67 | 1.38 | 1.40 |
| 48 | 9.90 | O 82% | 1.03 | 0.78 | 0.16 | 0.66 |
| 49 | 10.00 | O 74% | 0.95 | 1.19 | 1.53 | 1.22 |
| 50 | 10.33 | O 81% | 1.82 | 1.61 | 1.92 | 1.79 |
| 51 | 10.61 | O 65% | 1.52 | 0.97 | 1.15 | 1.21 |
| 52 | 10.63 | O 76% | 1.70 | 2.26 | 1.61 | 1.86 |
| 53 | 10.99 | O 80% | 1.51 | 1.51 | 1.58 | 1.53 |
| 54 | 11.05 | O 67% | 1.70 | 1.25 | 1.85 | 1.60 |
| 55 | 11.18 | O 71% | 1.18 | 1.80 | 1.86 | 1.61 |
| 56 | 11.30 | O 78% | 1.43 | 1.50 | 1.69 | 1.54 |
| 57 | 11.61 | O 79% | 1.08 | 1.51 | 1.21 | 1.27 |
| 58 | 11.87 | O 74% | 1.92 | 2.14 | 2.03 | 2.03 |
| 59 | 11.91 | O 77% | 1.49 | 2.11 | 1.67 | 1.76 |
| 60 | 12.00 | O 82% | 1.99 | 1.67 | 1.37 | 1.67 |
| 61 | 12.17 | O 80% | 1.86 | 1.64 | 1.99 | 1.83 |
| 62 | 12.59 | O 75% | 1.91 | 1.64 | 2.22 | 1.92 |
| 63 | 12.63 | O 73% | 2.24 | 1.89 | 1.73 | 1.95 |
| 64 | 13.07 | O 80% | 1.91 | 1.40 | 1.52 | 1.61 |
| 65 | 13.26 | O 77% | 1.66 | 1.51 | 1.65 | 1.61 |
| 66 | 13.30 | O 69% | 2.27 | 1.43 | 1.80 | 1.83 |
| 67 | 13.70 | O 83% | 1.56 | 2.15 | 1.58 | 1.76 |
| 68 | 13.98 | O 79% | 1.72 | 1.93 | 1.86 | 1.83 |
| 69 | 14.37 | O 80% | 1.50 | 1.82 | 1.59 | 1.64 |
| 70 | 14.85 | O 74% | 1.69 | 1.18 | 1.42 | 1.43 |
| 71 | 15.06 | O 78% | 1.87 | 1.65 | 1.71 | 1.74 |
| 72 | 15.21 | O 78% | 1.61 | 1.47 | 1.62 | 1.57 |
| 73 | 17.68 | O 90% | 0.44 | 0.50 | 0.44 | 0.46 |
| 74 | 17.99 | O 90% | 0.50 | 0.48 | 0.57 | 0.52 |
| 75 | 18.08 | O 89% | 0.41 | 0.67 | 0.44 | 0.51 |
| 76 | 18.42 | O 90% | 0.63 | 0.96 | 0.42 | 0.67 |
| 77 | 18.83 | O 90% | 0.65 | 0.87 | 0.52 | 0.68 |
| 78 | 19.51 | O 89% | 0.56 | 0.89 | 0.77 | 0.74 |
| 79 | 19.52 | O 90% | 0.67 | 1.07 | 0.52 | 0.75 |
| 80 | 19.59 | O 87% | 0.53 | 0.83 | 0.61 | 0.65 |
| 81 | 19.67 | O 89% | 0.51 | 0.68 | 0.68 | 0.62 |
| 82 | 20.07 | O 86% | 0.55 | 1.23 | 0.44 | 0.74 |
| 83 | 20.09 | O 84% | 0.54 | 0.88 | 0.67 | 0.70 |
| 84 | 20.28 | O 86% | 0.59 | 0.85 | 0.90 | 0.78 |
| 85 | 20.62 | O 85% | 0.74 | 0.72 | 0.97 | 0.81 |
| 86 | 20.67 | O 81% | 0.60 | 0.75 | 0.68 | 0.68 |
| 87 | 20.85 | O 80% | 0.62 | 0.72 | 0.99 | 0.78 |
| 88 | 21.08 | O 82% | 0.62 | 0.62 | 0.98 | 0.74 |
| 89 | 21.18 | B 63% | −0.18 | 0.16 | 0.09 | 0.02 |
| 90 | 21.86 | B 65% | −0.08 | 0.16 | −0.27 | −0.06 |
| 91 | 22.02 | B 67% | −0.27 | 0.06 | 0.28 | 0.02 |
| 92 | 22.66 | B 59% | −0.03 | 0.22 | 0.13 | 0.10 |
| 93 | 22.73 | B 62% | 0.01 | 0.22 | 0.20 | 0.15 |
| 94 | 22.93 | B 64% | 0.00 | 0.11 | 0.11 | 0.07 |
| 95 | 22.99 | B 68% | −0.07 | 0.01 | 0.01 | −0.02 |
| 96 | 23.26 | B 58% | 0.02 | 0.26 | 0.18 | 0.15 |
| 97 | 28.60 | O 99% | 0.49 | 1.17 | 0.63 | 0.76 |
| 98 | 28.76 | O 98% | 0.49 | 1.16 | 0.66 | 0.77 |
| 99 | 29.54 | O 100% | 0.64 | 1.09 | 0.98 | 0.90 |
| 100 | 29.64 | O 99% | 0.68 | 0.97 | 0.89 | 0.85 |
| 101 | 29.94 | O 98% | 0.65 | 1.15 | 0.98 | 0.93 |
| 102 | 29.98 | O 97% | 0.68 | 0.94 | 1.03 | 0.88 |
| 103 | 30.74 | O 97% | 0.66 | 0.95 | 1.17 | 0.93 |
| 104 | 30.75 | O 98% | 0.66 | 1.01 | 1.13 | 0.93 |
| 105 | 35.92 | B 75% | 0.66 | 1.41 | 1.00 | 1.02 |
| 106 | 36.77 | B 73% | 0.60 | 1.27 | 0.86 | 0.91 |
| 107 | 36.84 | B 73% | 0.71 | 1.32 | 1.04 | 1.02 |
| 108 | 37.63 | B 73% | 0.70 | 1.06 | 0.84 | 0.87 |
| 109 | 37.97 | B 70% | 0.62 | 1.45 | 1.09 | 1.05 |
| 110 | 38.17 | B 74% | 0.73 | 1.26 | 0.95 | 0.98 |
| 111 | 38.33 | B 74% | 0.49 | 1.02 | 0.70 | 0.74 |
| 112 | 38.87 | B 73% | 0.76 | 1.16 | 1.00 | 0.98 |
| 113 | 39.32 | B 72% | 0.66 | 1.21 | 1.01 | 0.96 |
| 114 | 39.59 | B 73% | 0.59 | 1.04 | 1.08 | 0.90 |
| 115 | 39.60 | B 72% | 0.73 | 1.11 | 0.87 | 0.90 |
| 116 | 40.31 | B 73% | 0.56 | 0.97 | 1.08 | 0.87 |
| 117 | 40.84 | B 71% | 0.56 | 1.06 | 1.09 | 0.90 |
| 118 | 41.49 | B 72% | 0.58 | 1.04 | 0.93 | 0.85 |
| 119 | 42.06 | B 67% | 0.62 | 1.07 | 1.02 | 0.90 |
| 120 | 43.29 | B 68% | 0.62 | 1.01 | 0.93 | 0.85 |

Over the whole mesh, with the branches numbered by frequency at each wave vector:

| Branch | Range (THz) | Mean γ | Its standard deviation | Heat capacity at 300 K (k) | Mostly |
| --- | --- | --- | --- | --- | --- |
| 1 | 1.01i to 1.72 | −18.32 | 23.46 | 0.896 | O 55% |
| 2 | 0.54 to 2.46 | −3.03 | 2.00 | 0.992 | Y 41% |
| 3 | 0.92 to 2.72 | −2.60 | 1.91 | 0.990 | Y 45% |
| 4 | 1.62 to 2.90 | −1.61 | 1.34 | 0.986 | Y 47% |
| 5 | 2.38 to 3.15 | −1.05 | 0.72 | 0.983 | Y 46% |
| 6 | 2.68 to 3.36 | −0.64 | 0.61 | 0.980 | Y 48% |
| 7 | 2.96 to 3.65 | −0.21 | 0.50 | 0.977 | Y 49% |
| 8 | 3.10 to 3.84 | 0.04 | 0.50 | 0.973 | Y 46% |
| 9 | 3.37 to 3.97 | 0.23 | 0.42 | 0.970 | Y 36% |
| 10 | 3.76 to 4.22 | 0.35 | 0.42 | 0.967 | Y 34% |
| 11 | 3.98 to 4.50 | 0.51 | 0.30 | 0.963 | Ga 36% |
| 12 | 4.20 to 4.65 | 0.66 | 0.29 | 0.960 | Ga 39% |
| 13 | 4.36 to 4.90 | 0.56 | 0.31 | 0.955 | Ga 37% |
| 14 | 4.62 to 5.07 | 0.39 | 0.33 | 0.952 | O 39% |
| 15 | 4.76 to 5.28 | 0.31 | 0.31 | 0.948 | O 41% |
| 16 | 4.91 to 5.40 | 0.37 | 0.30 | 0.944 | O 41% |
| 17 | 5.07 to 5.61 | 0.45 | 0.41 | 0.940 | O 44% |
| 18 | 5.27 to 5.76 | 0.26 | 0.34 | 0.937 | O 49% |
| 19 | 5.37 to 5.88 | 0.36 | 0.30 | 0.935 | O 47% |
| 20 | 5.56 to 5.97 | 0.44 | 0.31 | 0.931 | O 49% |
| 21 | 5.66 to 6.11 | 0.49 | 0.26 | 0.928 | O 48% |
| 22 | 5.85 to 6.30 | 0.55 | 0.26 | 0.925 | O 49% |
| 23 | 5.97 to 6.38 | 0.57 | 0.22 | 0.922 | O 50% |
| 24 | 6.17 to 6.55 | 0.51 | 0.22 | 0.919 | O 53% |
| 25 | 6.28 to 6.65 | 0.57 | 0.25 | 0.915 | O 52% |
| 26 | 6.43 to 6.81 | 0.56 | 0.19 | 0.911 | O 52% |
| 27 | 6.56 to 6.94 | 0.51 | 0.18 | 0.908 | O 56% |
| 28 | 6.70 to 7.04 | 0.50 | 0.17 | 0.905 | O 57% |
| 29 | 6.82 to 7.14 | 0.56 | 0.21 | 0.901 | O 56% |
| 30 | 7.00 to 7.33 | 0.67 | 0.16 | 0.897 | O 53% |
| 31 | 7.15 to 7.43 | 0.75 | 0.15 | 0.894 | O 53% |
| 32 | 7.30 to 7.53 | 0.85 | 0.15 | 0.890 | O 54% |
| 33 | 7.44 to 7.68 | 0.87 | 0.21 | 0.887 | O 57% |
| 34 | 7.53 to 7.85 | 0.79 | 0.17 | 0.883 | O 60% |
| 35 | 7.62 to 8.01 | 0.77 | 0.18 | 0.879 | O 62% |
| 36 | 7.72 to 8.13 | 0.90 | 0.13 | 0.874 | O 63% |
| 37 | 7.93 to 8.32 | 0.80 | 0.13 | 0.870 | O 65% |
| 38 | 8.09 to 8.40 | 0.85 | 0.10 | 0.867 | O 64% |
| 39 | 8.16 to 8.68 | 0.82 | 0.11 | 0.862 | O 64% |
| 40 | 8.29 to 8.73 | 0.84 | 0.15 | 0.858 | O 68% |
| 41 | 8.53 to 8.88 | 0.77 | 0.21 | 0.854 | O 72% |
| 42 | 8.71 to 8.97 | 0.81 | 0.13 | 0.849 | O 74% |
| 43 | 8.88 to 9.18 | 0.89 | 0.16 | 0.844 | O 76% |
| 44 | 9.00 to 9.28 | 0.91 | 0.15 | 0.839 | O 73% |
| 45 | 9.10 to 9.49 | 0.91 | 0.18 | 0.833 | O 74% |
| 46 | 9.18 to 9.67 | 0.97 | 0.19 | 0.828 | O 76% |
| 47 | 9.58 to 9.85 | 0.98 | 0.19 | 0.821 | O 76% |
| 48 | 9.69 to 10.05 | 1.34 | 0.20 | 0.815 | O 75% |
| 49 | 9.88 to 10.43 | 1.44 | 0.17 | 0.808 | O 77% |
| 50 | 10.20 to 10.55 | 1.58 | 0.16 | 0.800 | O 79% |
| 51 | 10.32 to 10.65 | 1.57 | 0.17 | 0.794 | O 77% |
| 52 | 10.44 to 10.85 | 1.53 | 0.15 | 0.788 | O 78% |
| 53 | 10.67 to 11.01 | 1.57 | 0.15 | 0.782 | O 77% |
| 54 | 10.83 to 11.19 | 1.68 | 0.16 | 0.776 | O 76% |
| 55 | 11.06 to 11.46 | 1.79 | 0.17 | 0.770 | O 75% |
| 56 | 11.23 to 11.60 | 1.80 | 0.15 | 0.764 | O 75% |
| 57 | 11.39 to 11.77 | 1.77 | 0.18 | 0.758 | O 75% |
| 58 | 11.56 to 11.97 | 1.78 | 0.18 | 0.751 | O 76% |
| 59 | 11.74 to 12.16 | 1.95 | 0.13 | 0.745 | O 76% |
| 60 | 11.80 to 12.35 | 1.88 | 0.12 | 0.738 | O 77% |
| 61 | 12.05 to 12.53 | 1.88 | 0.14 | 0.730 | O 76% |
| 62 | 12.26 to 12.73 | 1.87 | 0.09 | 0.724 | O 76% |
| 63 | 12.49 to 12.96 | 1.83 | 0.07 | 0.714 | O 74% |
| 64 | 12.71 to 13.17 | 1.77 | 0.08 | 0.707 | O 75% |
| 65 | 13.00 to 13.38 | 1.71 | 0.09 | 0.698 | O 74% |
| 66 | 13.27 to 13.73 | 1.65 | 0.09 | 0.688 | O 76% |
| 67 | 13.44 to 14.06 | 1.61 | 0.10 | 0.681 | O 74% |
| 68 | 13.68 to 14.30 | 1.58 | 0.09 | 0.672 | O 75% |
| 69 | 13.85 to 14.66 | 1.51 | 0.06 | 0.663 | O 72% |
| 70 | 14.25 to 14.87 | 1.53 | 0.07 | 0.648 | O 75% |
| 71 | 14.76 to 15.19 | 1.48 | 0.08 | 0.634 | O 72% |
| 72 | 15.12 to 15.74 | 1.52 | 0.04 | 0.618 | O 76% |
| 73 | 17.56 to 17.98 | 0.48 | 0.01 | 0.530 | O 89% |
| 74 | 17.79 to 18.07 | 0.49 | 0.02 | 0.524 | O 89% |
| 75 | 18.08 to 18.44 | 0.53 | 0.01 | 0.512 | O 89% |
| 76 | 18.42 to 18.71 | 0.58 | 0.03 | 0.502 | O 90% |
| 77 | 18.82 to 19.21 | 0.72 | 0.02 | 0.489 | O 90% |
| 78 | 18.99 to 19.49 | 0.74 | 0.03 | 0.477 | O 90% |
| 79 | 19.44 to 19.60 | 0.71 | 0.03 | 0.471 | O 89% |
| 80 | 19.51 to 19.81 | 0.73 | 0.05 | 0.467 | O 89% |
| 81 | 19.66 to 19.96 | 0.77 | 0.04 | 0.459 | O 88% |
| 82 | 19.86 to 20.11 | 0.77 | 0.02 | 0.454 | O 88% |
| 83 | 20.02 to 20.25 | 0.77 | 0.02 | 0.450 | O 87% |
| 84 | 20.11 to 20.39 | 0.77 | 0.01 | 0.444 | O 86% |
| 85 | 20.41 to 20.71 | 0.77 | 0.03 | 0.434 | O 84% |
| 86 | 20.66 to 20.82 | 0.77 | 0.04 | 0.429 | O 83% |
| 87 | 20.81 to 21.00 | 0.81 | 0.04 | 0.424 | O 84% |
| 88 | 20.96 to 21.16 | 0.77 | 0.05 | 0.419 | O 81% |
| 89 | 21.21 to 21.67 | −0.02 | 0.07 | 0.408 | B 64% |
| 90 | 21.74 to 22.33 | 0.01 | 0.04 | 0.390 | B 64% |
| 91 | 22.04 to 22.64 | 0.04 | 0.03 | 0.378 | B 65% |
| 92 | 22.41 to 22.69 | 0.06 | 0.03 | 0.372 | B 64% |
| 93 | 22.71 to 22.94 | 0.12 | 0.04 | 0.364 | B 60% |
| 94 | 22.88 to 23.10 | 0.13 | 0.03 | 0.360 | B 61% |
| 95 | 23.02 to 23.79 | 0.09 | 0.04 | 0.351 | B 62% |
| 96 | 23.17 to 24.36 | 0.11 | 0.05 | 0.347 | B 61% |
| 97 | 28.60 to 28.74 | 0.76 | 0.00 | 0.219 | O 99% |
| 98 | 28.69 to 28.80 | 0.76 | 0.01 | 0.217 | O 99% |
| 99 | 29.54 to 29.68 | 0.88 | 0.01 | 0.200 | O 99% |
| 100 | 29.62 to 29.82 | 0.89 | 0.02 | 0.198 | O 99% |
| 101 | 29.84 to 29.94 | 0.90 | 0.01 | 0.195 | O 98% |
| 102 | 29.92 to 30.00 | 0.90 | 0.01 | 0.194 | O 98% |
| 103 | 30.59 to 30.74 | 0.92 | 0.00 | 0.181 | O 97% |
| 104 | 30.69 to 30.80 | 0.93 | 0.00 | 0.179 | O 98% |
| 105 | 35.92 to 36.62 | 0.99 | 0.03 | 0.102 | B 74% |
| 106 | 36.47 to 37.08 | 0.96 | 0.03 | 0.097 | B 74% |
| 107 | 36.86 to 37.73 | 1.01 | 0.03 | 0.092 | B 72% |
| 108 | 37.44 to 38.03 | 0.89 | 0.04 | 0.087 | B 73% |
| 109 | 37.84 to 38.28 | 0.90 | 0.06 | 0.085 | B 72% |
| 110 | 38.15 to 38.63 | 0.90 | 0.03 | 0.082 | B 73% |
| 111 | 38.37 to 38.84 | 0.89 | 0.05 | 0.080 | B 73% |
| 112 | 38.77 to 39.35 | 0.95 | 0.02 | 0.076 | B 73% |
| 113 | 38.94 to 39.73 | 0.93 | 0.02 | 0.074 | B 72% |
| 114 | 39.45 to 40.11 | 0.90 | 0.01 | 0.070 | B 72% |
| 115 | 39.61 to 40.42 | 0.89 | 0.01 | 0.067 | B 73% |
| 116 | 40.26 to 41.04 | 0.90 | 0.02 | 0.064 | B 72% |
| 117 | 40.55 to 41.53 | 0.91 | 0.03 | 0.062 | B 70% |
| 118 | 40.83 to 42.23 | 0.88 | 0.02 | 0.059 | B 70% |
| 119 | 41.62 to 43.35 | 0.85 | 0.02 | 0.052 | B 69% |
| 120 | 43.21 to 44.43 | 0.83 | 0.01 | 0.045 | B 68% |

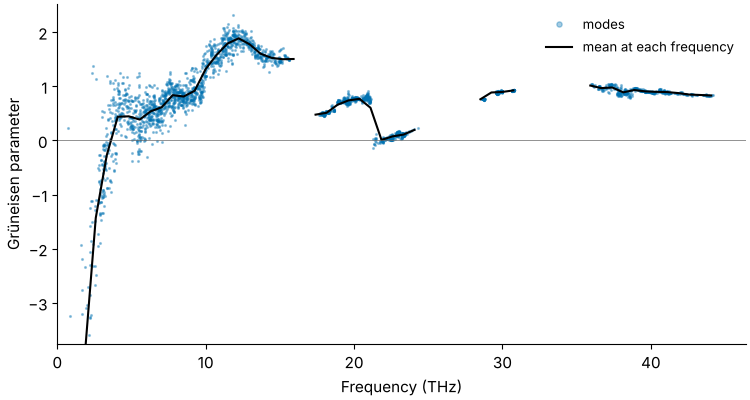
The volume Grüneisen parameters of 2,500 modes of F2 picked at random from the mesh, of which 21 lie outside the plot. A positive one softens as the crystal swells. Modes with a negative one hold 11.6% of the heat capacity at 300 K.

#### Expansion to first order

Warming at a fixed cell builds up a thermal pressure, positive in compression, whose slope with temperature is Σ c·γᵢ/V over the modes, where c is a mode's heat capacity. Letting the cell yield turns that into α = S·Σ c·γ/V. At 300 K, Cv = 1.8611 k per atom and V = 9.897 Å³ per atom, so Cv/V = 2.5963 MPa/K.

| Direction | γ, weighted by heat capacity | Thermal pressure's slope (MPa/K) | α (10⁻⁶/K) |
| --- | --- | --- | --- |
| xx | 0.561 | 1.458 | 5.72 |
| yy | 0.431 | 1.120 | 1.29 |
| zz | 0.339 | 0.881 | 0.83 |
| yz | 0.000 | 0.000 | 0.00 |
| xz | −0.325 | −0.843 | −11.38 |
| xy | 0.000 | 0.000 | 0.00 |

The first three add up to a volume coefficient of 7.8×10⁻⁶/K, and the shears are engineering strains. The tensor's principal values are −2.9, 1.3, 9.5×10⁻⁶/K. Zero-point motion alone swells the static cell by 0.72% in volume. The heat capacity at constant pressure adds T·V·α·C·α, which is 0.0043 k per atom at 300 K.

| T (K) | γ = αBV/Cv | α along a (10⁻⁶/K) | along b | along c | α volume | Volume over the static one (%) | Cp (J/(K mol of atoms)) |
| --- | --- | --- | --- | --- | --- | --- | --- |
| 30 | −5.328 | −0.62 | −0.98 | −0.93 | −3.00 | 0.714 | 0.614 |
| 40 | −3.128 | −0.56 | −1.08 | −0.94 | −3.29 | 0.710 | 1.146 |
| 50 | −1.987 | −0.40 | −1.10 | −0.84 | −3.28 | 0.707 | 1.798 |
| 75 | −0.713 | 0.32 | −0.98 | −0.28 | −2.43 | 0.700 | 3.706 |
| 100 | −0.187 | 1.24 | −0.72 | 0.44 | −0.97 | 0.695 | 5.663 |
| 125 | 0.091 | 2.16 | −0.42 | 1.15 | 0.62 | 0.695 | 7.460 |
| 150 | 0.256 | 2.98 | −0.11 | 1.78 | 2.13 | 0.698 | 9.055 |
| 200 | 0.429 | 4.26 | 0.44 | 2.75 | 4.61 | 0.716 | 11.709 |
| 250 | 0.509 | 5.13 | 0.90 | 3.44 | 6.45 | 0.743 | 13.811 |
| 300 | 0.551 | 5.72 | 1.29 | 3.94 | 7.83 | 0.779 | 15.510 |
| 350 | 0.575 | 6.13 | 1.62 | 4.32 | 8.91 | 0.821 | 16.902 |
| 400 | 0.591 | 6.44 | 1.89 | 4.62 | 9.78 | 0.868 | 18.052 |
| 450 | 0.602 | 6.66 | 2.13 | 4.86 | 10.47 | 0.919 | 19.009 |
| 500 | 0.609 | 6.84 | 2.33 | 5.06 | 11.05 | 0.973 | 19.807 |
| 600 | 0.620 | 7.08 | 2.64 | 5.35 | 11.92 | 1.088 | 21.040 |
| 700 | 0.626 | 7.24 | 2.87 | 5.56 | 12.53 | 1.210 | 21.926 |
| 800 | 0.630 | 7.35 | 3.04 | 5.71 | 12.97 | 1.338 | 22.577 |
| 900 | 0.633 | 7.43 | 3.16 | 5.82 | 13.29 | 1.469 | 23.068 |
| 1000 | 0.635 | 7.48 | 3.26 | 5.90 | 13.54 | 1.603 | 23.447 |

Under 30 K the mesh is too coarse for the few modes that count.

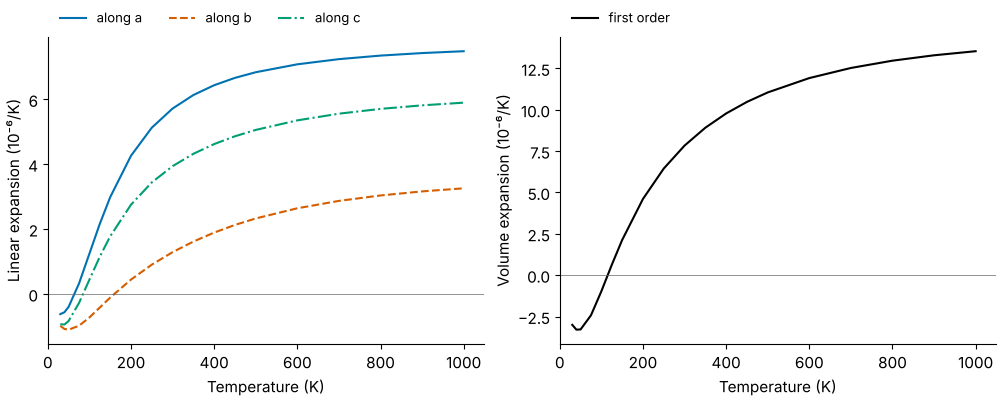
The coefficients of thermal expansion of F2, along the conventional cell's axes to first order (left) and of its volume (right).

#### The quasi-harmonic approximation over volume

At each of these volumes the cell's shape and the atoms were relaxed in the static potential, and the phonons were calculated again. Energies are in meV per atom, the static one being measured from the static minimum.

| Change (%) | Volume (Å³/atom) | Static energy | Static pressure (GPa) | Lowest mode (THz) | Mean (THz) | Phonons' free energy at 0 K | 300 K | 600 K | 900 K | In the fit |
| --- | --- | --- | --- | --- | --- | --- | --- | --- | --- | --- |
| −3.5 | 9.550 | 7.32 | 6.971 | 1.78i | 16.774 | 104.08 | 84.70 | 19.75 | −77.88 | no |
| −2.0 | 9.699 | 2.33 | 3.839 | 1.45i | 16.577 | 102.84 | 83.23 | 17.51 | −81.08 | no |
| −1.0 | 9.798 | 0.57 | 1.872 | 1.30i | 16.445 | 102.02 | 82.21 | 15.94 | −83.32 | no |
| 0.0 | 9.897 | 0.00 | 0.000 | 1.03i | 16.316 | 101.22 | 81.23 | 14.45 | −85.42 | no |
| 1.0 | 9.996 | 0.55 | −1.779 | 0.66i | 16.186 | 100.41 | 80.18 | 12.80 | −87.77 | no |
| 2.0 | 10.095 | 2.18 | −3.470 | 0.29i | 16.057 | 99.61 | 79.18 | 11.31 | −89.84 | no |
| 3.5 | 10.243 | 6.51 | −5.848 | 0.26 | 15.865 | 98.42 | 77.70 | 9.08 | −92.95 | no |
| 5.0 | 10.392 | 12.96 | −8.044 | 0.25 | 15.679 | 97.26 | 76.22 | 6.83 | −96.07 | no |
| 7.0 | 10.589 | 24.57 | −10.710 | 0.28 | 15.435 | 95.75 | 74.18 | 3.66 | −100.52 | no |
| 9.5 | 10.837 | 43.43 | −13.639 | 0.27 | 15.135 | 93.89 | 71.39 | −0.86 | −106.94 | no |

Modes that are imaginary or under 0.1 THz are left out of the sums, and take their entropy with them. So the fit uses the longest run of volumes round the static one in which a real lowest mode keeps a third of its frequency, the share that is left out changes by under 0.05%, the cell relaxed, and the results lie on smooth curves.

Fewer than five volumes remain, or the least free energy lies outside them even at 0 K, so this route gives no value.

#### Error bars

The first-order calculation was repeated with a supercell of 1720 atoms, a mesh of 6×6×6 and strains of ±1.0%. Its lowest mode is 1.02i THz. At 300 K the two runs give the following.

| Run | α along a (10⁻⁶/K) | along b | along c | α volume | γ = αBV/Cv | Static B (GPa) | Cp (J/(K mol of atoms)) | Entropy (J/(K mol of atoms)) |
| --- | --- | --- | --- | --- | --- | --- | --- | --- |
| Main | 5.72 | 1.29 | 3.94 | 7.83 | 0.55 | 182.52 | 15.51 | 14.69 |
| Repeated | 6.66 | −1.34 | 6.14 | 8.09 | 0.57 | 182.46 | 15.53 | 14.72 |

| Value | Source | Arithmetic | Change |
| --- | --- | --- | --- |
| Volume expansion, first order (10⁻⁶/K) | supercell, mesh and strain | 8.09 − 7.83 | 0.26 |
| Grüneisen parameter, αBV/Cv | supercell, mesh and strain | 0.57 − 0.55 | 0.02 |
| Cp (J/(K mol of atoms)) | supercell, mesh and strain | 15.53 − 15.51 | 0.02 |
| Cp (J/(K mol of atoms)) | the expansion's bar | 2 × 0.26/13.68 × 0.04, which is Cp − Cv; 13.68 is the sum of the principal expansions without their signs | 0.00 |
| Vibrational entropy (J/(K mol of atoms)) | supercell, mesh and strain | 14.72 − 14.69 | 0.03 |
| Static bulk modulus (GPa) | supercell, mesh and strain | 182.46 − 182.52 | −0.06 |

A value's bar is the root of the sum of the squares of its changes, and at least one in the last place that is printed.

### The polymorph's values

| At 300 K | Value | Error bar | The bar covers |
| --- | --- | --- | --- |
| Volume expansion, first order (10⁻⁶/K) | 7.8 | ±0.3 | supercell, mesh and strain |
| Grüneisen parameter, αBV/Cv | 0.55 | ±0.02 | supercell, mesh and strain |
| Cp (J/(K mol of atoms)) | 15.51 | ±0.02 | supercell, mesh and strain; the expansion's bar |
| Vibrational entropy (J/(K mol of atoms)) | 14.69 | ±0.03 | supercell, mesh and strain |
| Static bulk modulus (GPa) | 182.5 | ±0.1 | supercell, mesh and strain |
| Cp (J/(g K)) | 0.571 | ±0.001 | supercell, mesh and strain; the expansion's bar |
| Debye temperature of the hot limit, from the mean square frequency (K) | 1240 | not calculated | nothing |

The linear expansion of F2 at 300 K, to first order and in 10⁻⁶/K, is:

| Run | Along a | Along b | Along c | Least principal value | Middle | Greatest |
| --- | --- | --- | --- | --- | --- | --- |
| Main | 5.7 | 1.3 | 3.9 | −2.9 | 1.3 | 9.5 |
| Repeated with other settings | 6.7 | −1.3 | 6.1 | −1.9 | −1.3 | 11.3 |

No bar covers anharmonicity beyond the quasi-harmonic level or the functional's error. For F2 the route over volume gave too little to compare with, so the expansion's bar lacks the two theories' difference, which may be its largest part. With the force constants interpolated between the supercell's own wave vectors, F2 has imaginary modes down to 1.05i THz, which are left out of any sum that meets them. At q = (1, 0, 0) in the conventional cell's reciprocal axes, interpolation gives 1.05i THz, and a supercell that holds that wave vector gives 1.08i THz. So the structure may distort when cold, and values that hang on the lowest modes are unsure. No separate long-range electric term is added to the phonons, so the splitting of longitudinal from transverse optical modes is missing at Γ and rough near it. Values above room temperature assume that the phase survives.

## Powder patterns and thermal motion of polymorph F2

DFT here is VASP in r²SCAN+rVV10.

The phonons here are calculated in the learned interatomic potential that was used for the structure search.

A powder pattern is how a laboratory would recognise the phase. The lines' places follow from the cell by Bragg's law, λ = 2d sin θ, and their strengths from the structure factor F = Σ f·exp(−2π² g·U·g)·exp(2πi g·r), summed over the atoms. Here g is the reciprocal vector of length 1/d, r an atom's place, U its tensor of mean square displacements, and f its scattering strength. For X-rays f starts at the atomic number and falls with sin θ/λ, and for neutrons it's a fixed length, which doesn't grow with the atomic number. Both come from standard tables for neutral, natural atoms. The wavelength is set to λ = 1.5406 Å (copper Kα₁) throughout.

Polymorph F2's values are those of ordering F2-1 (C2, 40 atoms) alone. It stands for 100% of the weight at 300 K, which is its own and that of any other orderings that weren't calculated and are assigned to it. It is periodic, so disorder among the sites isn't included.

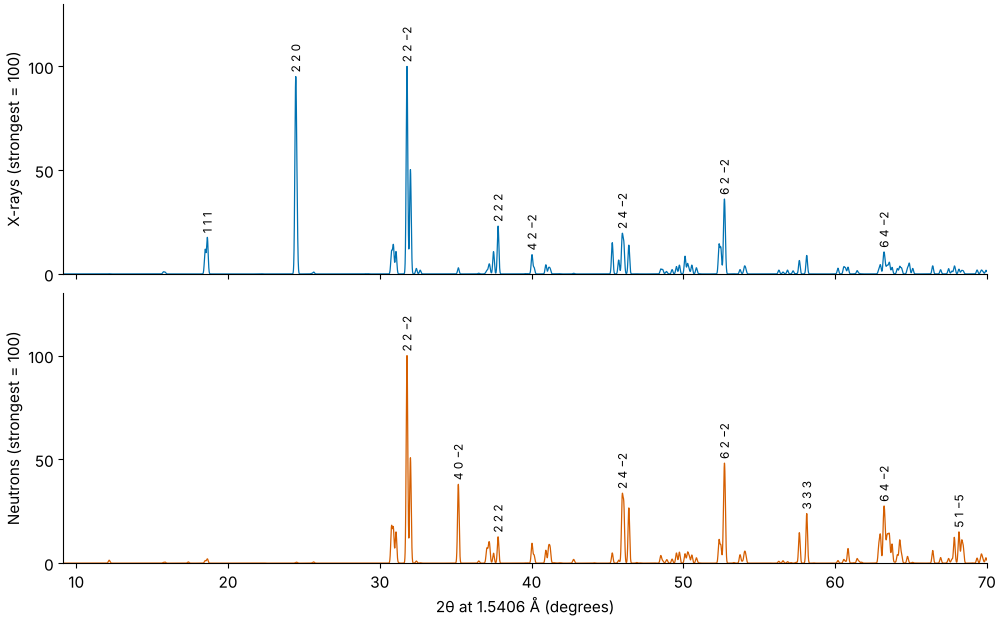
The calculated powder pattern of F2, for X-rays (top) and neutrons (bottom). Lines are given a full width of 0.12°, and some strong peaks are labelled, in the conventional cell of F2, by the reflection that adds the most at their top.

### Polymorph F2

DFT's static cell, in C2, has a = 11.518, b = 9.563 and c = 7.478 Å, with α = 90.0°, β = 104.6° and γ = 90.0°. The thermal strain comes from the learned potential's phonons in twelve strained cells. To first order it is the elastic compliance times Σ E·γ/V, where E is a mode's energy with its zero-point part, γ its Grüneisen tensor and V the volume. At 300 K that gives 0.31%, 0.24% and 0.30% along a, b and c. The cell then has a = 11.554, b = 9.586 and c = 7.501 Å, with α = 90.0°, β = 104.8° and γ = 90.0°, which is 0.8% larger in volume. The fractional coordinates are left as DFT's.

#### Thermal motion

An atom of mass m has U = Σ E·e·e*/(m·ω²), averaged over the mesh's wave vectors and summed over the branches, where E is a mode's energy with its zero-point part and e the atom's part of its eigenvector. These come from the learned potential's harmonic phonons, on a mesh of 8×8×8. A finite mesh misses a little of the longest waves' motion. At 300 K the distinct sites have the following, in Å², with B = 8π²U for the mean.

| Element and Wyckoff letter | x | y | z | Least U | Middle | Greatest | Mean U | B |
| --- | --- | --- | --- | --- | --- | --- | --- | --- |
| B c | 0.4779 | 0.7187 | 0.1916 | 0.0045 | 0.0054 | 0.0077 | 0.0059 | 0.46 |
| B c | 0.4726 | 0.2279 | 0.7119 | 0.0041 | 0.0061 | 0.0097 | 0.0066 | 0.52 |
| B c | 0.7573 | 0.9998 | 0.7498 | 0.0039 | 0.0041 | 0.0065 | 0.0048 | 0.38 |
| B c | 0.2456 | 0.0534 | 0.7528 | 0.0044 | 0.0050 | 0.0085 | 0.0060 | 0.47 |
| O c | 0.1751 | 0.9298 | 0.1003 | 0.0036 | 0.0059 | 0.0100 | 0.0065 | 0.51 |
| O c | 0.6957 | 0.9265 | 0.5988 | 0.0038 | 0.0066 | 0.0118 | 0.0074 | 0.59 |
| O c | 0.4827 | 0.0866 | 0.7260 | 0.0048 | 0.0087 | 0.0159 | 0.0098 | 0.78 |
| O c | 0.4421 | 0.7957 | 0.6794 | 0.0041 | 0.0067 | 0.0236 | 0.0115 | 0.91 |
| O c | 0.4523 | 0.3059 | 0.1564 | 0.0037 | 0.0057 | 0.0447 | 0.0180 | 1.42 |
| O c | 0.5120 | 0.5765 | 0.8011 | 0.0047 | 0.0069 | 0.0110 | 0.0075 | 0.60 |
| O c | 0.2544 | 0.1441 | 0.2507 | 0.0036 | 0.0052 | 0.0108 | 0.0065 | 0.52 |
| O c | 0.8191 | 0.1214 | 0.4047 | 0.0046 | 0.0076 | 0.0094 | 0.0072 | 0.57 |
| O c | 0.3128 | 0.1173 | 0.9097 | 0.0051 | 0.0073 | 0.0106 | 0.0077 | 0.61 |
| O c | 0.3979 | 0.2961 | 0.5666 | 0.0055 | 0.0072 | 0.0134 | 0.0087 | 0.69 |
| O c | 0.3936 | 0.7957 | 0.0661 | 0.0051 | 0.0066 | 0.0109 | 0.0075 | 0.59 |
| O c | 0.2422 | 0.9087 | 0.7501 | 0.0040 | 0.0055 | 0.0338 | 0.0144 | 1.14 |
| Ga c | 0.2773 | 0.2753 | 0.0497 | 0.0041 | 0.0045 | 0.0064 | 0.0050 | 0.40 |
| Ga a | 0.5000 | 0.4511 | 0.0000 | 0.0037 | 0.0044 | 0.0065 | 0.0049 | 0.38 |
| Ga c | 0.2699 | 0.7705 | 0.5538 | 0.0041 | 0.0047 | 0.0063 | 0.0050 | 0.40 |
| Y b | 0.5000 | 0.9548 | 0.5000 | 0.0054 | 0.0064 | 0.0068 | 0.0062 | 0.49 |
| Y b | 0.5000 | 0.4921 | 0.5000 | 0.0062 | 0.0065 | 0.0095 | 0.0074 | 0.59 |
| Y a | 0.5000 | 0.9889 | 0.0000 | 0.0058 | 0.0066 | 0.0105 | 0.0076 | 0.60 |

| T (K) | Mean U of B | Mean U of O | Mean U of Ga | Mean U of Y |
| --- | --- | --- | --- | --- |
| 0 | 0.0026 | 0.0032 | 0.0013 | 0.0015 |
| 100 | 0.0033 | 0.0045 | 0.0021 | 0.0027 |
| 200 | 0.0045 | 0.0068 | 0.0035 | 0.0048 |
| 300 | 0.0058 | 0.0094 | 0.0050 | 0.0071 |
| 400 | 0.0073 | 0.0121 | 0.0065 | 0.0094 |
| 600 | 0.0103 | 0.0177 | 0.0097 | 0.0139 |
| 900 | 0.0150 | 0.0262 | 0.0145 | 0.0208 |

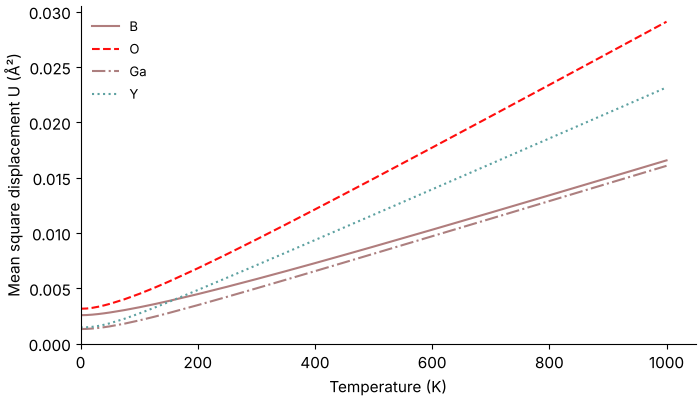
The harmonic mean square displacement along one direction in F2, averaged over directions and over each element's atoms. What remains at 0 K is zero-point motion.

#### The strongest X-ray line, worked through

For 2 2 −2, d = 2.8122 Å, so 2θ = 31.79° and sin θ/λ = 0.1778 per Å. Each element's sum is over its atoms in the calculated cell of 40, and holds their phases and thermal factors.

| Element | f (electrons) | Sum, real part | Imaginary part |
| --- | --- | --- | --- |
| B | 2.95 | 7.007 | 0.003 |
| O | 6.00 | 4.171 | 0.395 |
| Ga | 25.72 | 4.345 | 0.482 |
| Y | 31.61 | 2.784 | −0.764 |

Adding f times each sum gives |F| = 245.6 electrons. The line's strength is |F|² times the number of equivalent reflections, 4, times the Lorentz and polarisation factor (1 + cos²2θ)/(sin²θ·cos θ) = 23.9. Neutrons have the same form without the factor 1 + cos²2θ.

#### Lines

From 2θ = 3.1° to 70°, 91 distinct reflections reach 1% of the strongest for X-rays or for neutrons. Reflections that overlap are listed apart.

| h k l | d (Å) | 2θ (°) | Equivalents | X-ray F (electrons) | X-ray strength (strongest = 100) | Neutron F (fm) | Neutron strength (strongest = 100) |
| --- | --- | --- | --- | --- | --- | --- | --- |
| 0 2 0 | 4.7932 | 18.50 | 2 | 66.8 | 11.6 | 10.7 | 1.2 |
| 1 1 1 | 4.7566 | 18.64 | 4 | 58.5 | 17.4 | 9.9 | 2.1 |
| 2 2 0 | 3.6376 | 24.45 | 4 | 166.9 | 80.7 | 3.9 | 0.2 |
| 0 0 2 | 3.6263 | 24.53 | 2 | 160.9 | 37.2 | 7.8 | 0.4 |
| 1 3 −1 | 2.9030 | 30.78 | 4 | 76.2 | 10.3 | 45.9 | 17.0 |
| 0 2 2 | 2.8919 | 30.90 | 4 | 87.6 | 13.5 | 45.1 | 16.3 |
| 3 1 1 | 2.8762 | 31.07 | 4 | 78.3 | 10.7 | 43.1 | 14.8 |
| 2 2 −2 | 2.8122 | 31.79 | 4 | 245.6 | 100.0 | 114.6 | 100.0 |
| 4 0 0 | 2.7929 | 32.02 | 2 | 248.2 | 50.3 | 116.2 | 50.8 |
| 1 3 1 | 2.7603 | 32.41 | 4 | 40.8 | 2.7 | 11.8 | 1.0 |
| 2 0 2 | 2.7393 | 32.66 | 2 | 48.2 | 1.8 | 7.0 | 0.2 |
| 4 0 −2 | 2.5492 | 35.18 | 2 | 66.8 | 3.0 | 109.7 | 38.0 |
| 3 3 −1 | 2.4241 | 37.06 | 4 | 35.1 | 1.5 | 33.7 | 6.5 |
| 1 1 −3 | 2.4175 | 37.16 | 4 | 38.5 | 1.7 | 28.8 | 4.7 |
| 4 2 0 | 2.4132 | 37.23 | 4 | 58.2 | 4.0 | 37.1 | 7.8 |
| 0 4 0 | 2.3966 | 37.50 | 2 | 136.4 | 10.8 | 41.3 | 4.8 |
| 2 2 2 | 2.3783 | 37.80 | 4 | 142.5 | 23.1 | 47.9 | 12.7 |
| 4 2 −2 | 2.2507 | 40.03 | 4 | 72.2 | 5.2 | 33.2 | 5.5 |
| 3 1 −3 | 2.2505 | 40.03 | 4 | 63.3 | 4.0 | 28.3 | 4.0 |
| 5 1 −1 | 2.2432 | 40.17 | 4 | 55.3 | 3.0 | 27.6 | 3.8 |
| 2 4 0 | 2.2025 | 40.94 | 4 | 68.1 | 4.4 | 36.0 | 6.2 |
| 3 3 1 | 2.1930 | 41.13 | 4 | 53.6 | 2.7 | 39.1 | 7.3 |
| 1 1 3 | 2.1880 | 41.23 | 4 | 49.7 | 2.3 | 37.1 | 6.5 |
| 5 1 −2 | 2.1115 | 42.79 | 4 | 16.4 | 0.2 | 17.1 | 1.3 |
| 0 4 2 | 1.9994 | 45.32 | 4 | 141.0 | 15.1 | 35.0 | 4.9 |
| 4 0 2 | 1.9819 | 45.74 | 2 | 134.6 | 6.7 | 27.1 | 1.4 |
| 2 4 −2 | 1.9725 | 45.97 | 4 | 155.6 | 17.8 | 87.5 | 30.0 |
| 1 3 −3 | 1.9681 | 46.08 | 4 | 138.2 | 13.9 | 82.2 | 26.3 |
| 5 1 1 | 1.9549 | 46.41 | 4 | 139.1 | 13.9 | 83.2 | 26.6 |
| 3 3 −3 | 1.8748 | 48.52 | 4 | 58.3 | 2.2 | 31.0 | 3.4 |
| 2 0 −4 | 1.8703 | 48.64 | 2 | 66.1 | 1.4 | 24.1 | 1.0 |
| 6 0 −2 | 1.8603 | 48.92 | 2 | 38.9 | 0.5 | 29.4 | 1.5 |
| 1 5 −1 | 1.8482 | 49.26 | 4 | 57.8 | 2.1 | 23.8 | 2.0 |
| 1 3 3 | 1.8383 | 49.55 | 4 | 74.4 | 3.4 | 36.7 | 4.6 |
| 4 2 2 | 1.8315 | 49.74 | 4 | 81.2 | 4.0 | 38.0 | 4.9 |
| 4 4 0 | 1.8188 | 50.11 | 4 | 119.0 | 8.5 | 36.5 | 4.5 |
| 0 0 4 | 1.8132 | 50.28 | 2 | 126.6 | 4.8 | 54.1 | 4.9 |
| 1 5 1 | 1.8097 | 50.38 | 4 | 56.4 | 1.9 | 31.3 | 3.3 |
| 2 4 2 | 1.8037 | 50.56 | 4 | 85.0 | 4.3 | 34.3 | 3.9 |
| 3 1 3 | 1.7939 | 50.86 | 4 | 69.3 | 2.8 | 26.8 | 2.4 |
| 4 4 −2 | 1.7461 | 52.36 | 4 | 158.4 | 13.7 | 58.9 | 10.9 |
| 2 2 −4 | 1.7424 | 52.48 | 4 | 148.9 | 12.0 | 51.1 | 8.2 |
| 4 0 −4 | 1.7364 | 52.67 | 2 | 188.4 | 9.6 | 103.4 | 16.7 |
| 6 2 0 | 1.7356 | 52.70 | 4 | 157.9 | 13.4 | 59.3 | 11.0 |
| 6 2 −2 | 1.7343 | 52.74 | 4 | 189.0 | 19.2 | 98.3 | 30.0 |
| 3 5 −1 | 1.7043 | 53.74 | 4 | 62.1 | 2.0 | 35.4 | 3.8 |
| 0 2 4 | 1.6959 | 54.03 | 4 | 79.3 | 3.2 | 38.7 | 4.5 |
| 5 3 1 | 1.6934 | 54.11 | 4 | 64.2 | 2.1 | 33.2 | 3.3 |
| 4 2 −4 | 1.6326 | 56.31 | 4 | 49.5 | 1.1 | 8.5 | 0.2 |
| 7 1 −1 | 1.6256 | 56.57 | 4 | 44.5 | 0.9 | 20.3 | 1.1 |
| 3 5 1 | 1.6179 | 56.86 | 4 | 62.5 | 1.8 | 13.2 | 0.5 |
| 2 0 4 | 1.6084 | 57.23 | 2 | 82.2 | 1.5 | 0.1 | 0.0 |
| 0 6 0 | 1.5977 | 57.65 | 2 | 170.2 | 6.4 | 103.5 | 14.4 |
| 3 3 3 | 1.5855 | 58.13 | 4 | 143.7 | 8.9 | 94.0 | 23.5 |
| 2 6 0 | 1.5361 | 60.19 | 4 | 83.4 | 2.8 | 22.2 | 1.2 |
| 4 4 2 | 1.5273 | 60.58 | 4 | 90.7 | 3.2 | 26.3 | 1.7 |
| 2 2 4 | 1.5248 | 60.69 | 4 | 81.7 | 2.6 | 15.6 | 0.6 |
| 1 5 −3 | 1.5210 | 60.85 | 4 | 91.6 | 3.3 | 53.2 | 7.0 |
| 6 0 2 | 1.5075 | 61.46 | 2 | 91.3 | 1.6 | 42.1 | 2.2 |
| 3 5 −3 | 1.4767 | 62.89 | 4 | 73.8 | 2.0 | 57.6 | 7.9 |
| 5 5 −1 | 1.4746 | 62.98 | 4 | 67.4 | 1.6 | 51.3 | 6.2 |
| 2 4 −4 | 1.4745 | 62.99 | 4 | 84.7 | 2.6 | 53.1 | 6.6 |
| 6 4 0 | 1.4704 | 63.19 | 4 | 86.7 | 2.7 | 53.6 | 6.7 |
| 1 1 −5 | 1.4701 | 63.20 | 4 | 69.7 | 1.7 | 40.4 | 3.8 |
| 6 4 −2 | 1.4695 | 63.23 | 4 | 117.5 | 4.9 | 72.8 | 12.4 |
| 3 1 −5 | 1.4683 | 63.29 | 4 | 110.5 | 4.3 | 74.3 | 12.9 |
| 7 3 −1 | 1.4657 | 63.41 | 4 | 94.5 | 3.2 | 64.7 | 9.8 |
| 7 1 1 | 1.4640 | 63.49 | 4 | 82.5 | 2.4 | 62.4 | 9.1 |
| 0 6 2 | 1.4621 | 63.58 | 4 | 120.2 | 5.1 | 71.6 | 11.9 |
| 1 5 3 | 1.4586 | 63.76 | 4 | 95.1 | 3.2 | 63.0 | 9.2 |
| 2 6 −2 | 1.4515 | 64.10 | 4 | 85.9 | 2.6 | 41.5 | 4.0 |
| 5 1 3 | 1.4484 | 64.26 | 4 | 100.1 | 3.5 | 67.9 | 10.6 |
| 0 4 4 | 1.4460 | 64.38 | 4 | 87.3 | 2.6 | 36.2 | 3.0 |
| 6 2 2 | 1.4381 | 64.78 | 4 | 88.8 | 2.7 | 37.8 | 3.2 |
| 6 2 −4 | 1.4358 | 64.89 | 4 | 122.2 | 5.0 | 8.5 | 0.2 |
| 8 0 −2 | 1.4313 | 65.12 | 2 | 124.8 | 2.6 | 6.2 | 0.0 |
| 4 4 −4 | 1.4061 | 66.43 | 4 | 110.4 | 3.9 | 52.8 | 6.1 |
| 8 0 0 | 1.3965 | 66.95 | 2 | 113.3 | 2.0 | 49.6 | 2.7 |
| 4 6 0 | 1.3868 | 67.48 | 4 | 90.1 | 2.5 | 29.7 | 1.9 |
| 5 5 1 | 1.3830 | 67.69 | 4 | 66.1 | 1.3 | 29.6 | 1.9 |
| 2 6 2 | 1.3801 | 67.85 | 4 | 92.0 | 2.6 | 73.0 | 11.3 |
| 1 1 5 | 1.3793 | 67.90 | 4 | 73.1 | 1.6 | 26.8 | 1.5 |
| 5 1 −5 | 1.3748 | 68.16 | 4 | 73.7 | 1.7 | 68.9 | 10.0 |
| 7 3 −3 | 1.3743 | 68.18 | 4 | 48.2 | 0.7 | 50.8 | 5.5 |
| 8 2 −2 | 1.3715 | 68.34 | 4 | 67.7 | 1.4 | 67.2 | 9.5 |
| 4 0 4 | 1.3696 | 68.45 | 2 | 93.6 | 1.3 | 82.1 | 7.1 |
| 4 6 −2 | 1.3538 | 69.36 | 4 | 80.3 | 1.9 | 34.3 | 2.4 |
| 5 5 −3 | 1.3496 | 69.61 | 4 | 53.9 | 0.8 | 31.3 | 2.0 |
| 1 3 −5 | 1.3487 | 69.66 | 4 | 62.6 | 1.1 | 36.4 | 2.7 |
| 3 3 −5 | 1.3473 | 69.74 | 4 | 55.3 | 0.9 | 26.9 | 1.5 |
| 7 3 1 | 1.3440 | 69.94 | 4 | 58.7 | 1.0 | 34.0 | 2.4 |

### Limits

Texture, absorption, anomalous scattering and diffuse scattering are left out. Each ordering is periodic, so lines that come only from its order would be weaker, broader or absent in a disordered sample. Neutrons are strongly absorbed by natural B, and that absorption is left out. With the force constants interpolated between the supercell's own wave vectors, F2 has imaginary modes down to 1.05i THz, which are left out of any sum that meets them. At q = (1, 0, 0) in the conventional cell's reciprocal axes, interpolation gives 1.05i THz, and a supercell that holds that wave vector gives 1.08i THz. So the structure may distort when cold, and values that hang on the lowest modes are unsure. No separate long-range electric term is added to the phonons, so the splitting of longitudinal from transverse optical modes is missing at Γ and rough near it.

## Optical properties of Y3Ga5B8O24 in polymorph F2

Values are for ordering F2-1 (C2) alone. It stands for 100% of this polymorph's weight at 300 K, which includes any orderings that have no DFT of their own.

#### Set-up

The cell has 40 atoms, and these vectors in Å, which fix the axes x, y and z and all fractional coordinates: a₁ = (-1.8926, 0.0000, 7.2346); a₂ = (5.7589, -4.7816, 0.0054); a₃ = (5.7589, 4.7816, 0.0054). The ground state is that of r²SCAN+rVV10 in VASP, at 600 eV on a 3×3×3 mesh, with 266 valence electrons.

```
       N       E                     dE             d eps       ncg     rms          rms(c)
DAV:   1    -0.421508823766E+03   -0.42151E+03   -0.80330E+00  4448   0.177E+01    0.334E+00
DAV:   2    -0.421398589151E+03    0.11023E+00   -0.84301E-01  5696   0.658E+00    0.324E+00
DAV:   3    -0.421399479515E+03   -0.89036E-03   -0.14724E-01  6024   0.216E+00    0.283E+00
DAV:   4    -0.421405235561E+03   -0.57560E-02   -0.47807E-02  6144   0.271E+00    0.167E+00
DAV:   5    -0.421396463191E+03    0.87724E-02   -0.23841E-02  6048   0.936E-01    0.335E-01
DAV:   6    -0.421396628279E+03   -0.16509E-03   -0.65320E-03  5824   0.960E-01    0.390E-01
DAV:   7    -0.421395942499E+03    0.68578E-03   -0.25540E-03  6296   0.548E-01    0.141E-01
DAV:   8    -0.421396029311E+03   -0.86812E-04   -0.15230E-03  5256   0.412E-01    0.151E-01
DAV:   9    -0.421395894235E+03    0.13508E-03   -0.41269E-04  4104   0.114E-01    0.100E-01
DAV:  10    -0.421395639049E+03    0.25519E-03   -0.72172E-05  4144   0.376E-02    0.226E-02
DAV:  11    -0.421395678541E+03   -0.39493E-04   -0.12273E-05  3136   0.446E-02    0.315E-02
DAV:  12    -0.421395608719E+03    0.69822E-04   -0.76718E-06  3032   0.256E-02    0.195E-03
DAV:  13    -0.421395618856E+03   -0.10137E-04   -0.53295E-06  3040   0.187E-02
   1 F= -.42139562E+03 E0= -.42139562E+03  d E =-.950931E-11
```

Its density was then held while many empty bands were found on other meshes. ε₂ is the sum of the squared dipoles of all the vertical transitions at each energy, integrated by tetrahedra, and ε₁ follows from it by the Kramers–Kronig relation. This treats electrons and holes as independent, so it has no excitons, no local fields and no transitions that need a phonon. These are the optical run's main settings.

```
ENCUT = 600
NBANDS = 257
ISMEAR = -5
SIGMA = 0.03
METAGGA = R2SCAN
LUSE_VDW = True
BPARAM = 11.95
CPARAM = 0.0093
ICHARG = 11
LOPTICS = True
OMEGAMAX = 120
NEDOS = 12001
CSHIFT = 1e-06
```

#### Convergence

On the 3×3×3 mesh VASP's real part begins with the static tensor:

```
  frequency dependent      REAL DIELECTRIC FUNCTION (independent particle, no local field effects) density-density
     E(ev)        X           Y           Z          XY          YZ          ZX
    0.000000    3.071715    3.278841    3.226611   -0.000000   -0.000000    0.111145
```

On the 4×4×4 mesh VASP's real part begins with the static tensor:

```
  frequency dependent      REAL DIELECTRIC FUNCTION (independent particle, no local field effects) density-density
     E(ev)        X           Y           Z          XY          YZ          ZX
    0.000000    3.081028    3.288524    3.237488   -0.000000   -0.000000    0.108795
```

| Mesh | Distinct points | Bands | Complete to (eV) | Least direct gap (eV) | ε₁(0) along x | Along y | Along z | Mean |
| --- | --- | --- | --- | --- | --- | --- | --- | --- |
| 3×3×3 | 10 | 264 | 24.36 | 5.326 | 3.072 | 3.279 | 3.227 | 3.192 |
| 4×4×4 | 24 | 272 | 25.31 | 5.326 | 3.081 | 3.288 | 3.237 | 3.202 |

A run is complete up to its top band's lowest level, measured from the valence top. VASP rounds the number of bands up to suit its processors, so two meshes can have unlike numbers. The finer mesh is the one used from here on. As a check, the static limit was also summed directly from the dipoles at the mesh's points, as ε = 1 + (8π e²/V) Σ w r²/ΔE, where r² is the squared dipole as a mean over x, y and z, with e² = 14.400 eV Å, V = 398.53 Å³ and w each point's weight with its spins. That gives 3.202, against 3.202 from VASP. Up to 22 eV, where both runs are complete, this sum is 2.993 on the coarser mesh and 2.993 on the finer. The table shows how this sum and the oscillator strengths build up with the transitions' energy.

| Up to (eV) | ε₁(0) so far | Electrons' worth of strength |
| --- | --- | --- |
| 6 | 1.007 | 0.07 |
| 7 | 1.092 | 1.16 |
| 8 | 1.321 | 4.89 |
| 9 | 1.585 | 10.42 |
| 10 | 1.831 | 16.84 |
| 11 | 2.034 | 23.27 |
| 12 | 2.197 | 29.48 |
| 13 | 2.334 | 35.68 |
| 14 | 2.455 | 42.05 |
| 16 | 2.628 | 53.20 |
| 18 | 2.768 | 64.89 |
| 20 | 2.898 | 78.42 |
| 22 | 2.993 | 90.49 |
| 24 | 3.053 | 99.61 |
| 26 | 3.100 | 108.11 |
| 28 | 3.138 | 116.08 |
| 30 | 3.172 | 124.29 |
| all | 3.202 | 134.31 |

A complete set of bands would give about the cell's 266 electrons, so 132 are missing, all in transitions above 25.31 eV. One electron's strength at the energy ΔE adds (4π e² ħ²/mV)/ΔE² = 3.46 eV²/ΔE² to the static permittivity. So the permittivity here is too low, by at most 132 × 3.46/25.31² = 0.71, and by less as far as those transitions lie higher.

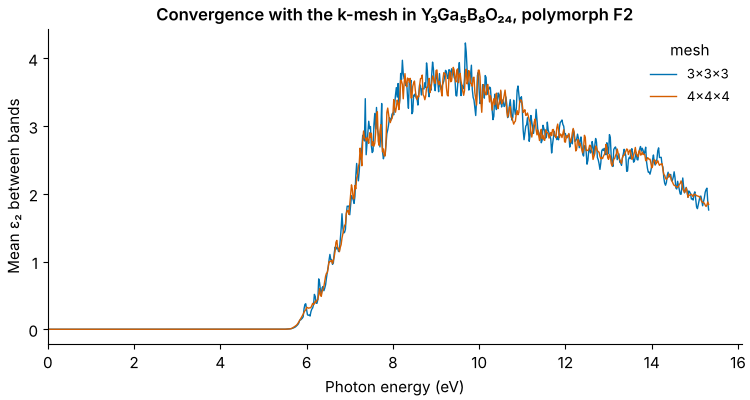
The mean ε₂ of transitions between bands on each k-mesh, as calculated, with no shift and no further smoothing.

#### The gap

The band edges were sought on the finer mesh and in a further run at the held density, at Γ and at the band edges' own points. These are VASP's levels in eV round the gap, where the edges and the least direct gap lie.

```
 k-point    22 :       0.0000    0.5000    0.5000
  band No.  band energies     occupation
    132       3.1975      2.00000
    133       3.4439      2.00000
    134       9.1436      0.00000
    135       9.3719      0.00000
 k-point     1 :       0.0000    0.0000    0.0000
  band No.  band energies     occupation
    132       3.2310      2.00000
    133       3.3542      2.00000
    134       8.6803      0.00000
    135       9.4168      0.00000
```

So r²SCAN+rVV10 has the valence top at (0, 0.5, 0.5) and the conduction bottom at Γ, and its gap is 8.6803 − 3.4439 = 5.236 eV. The least direct gap is 5.326 eV, at Γ.

A semilocal functional tends to make gaps too narrow, so the levels were calculated again in the hybrid HSE06. A gap needs fewer k-points than a spectrum does. It was run at 500 eV on a 2×2×2 mesh, with the band edges' own points added at no weight where the mesh lacks them. r²SCAN was run first with the same settings and no rVV10, to give the starting orbitals and a gap to compare with.

```
 k-point     5 :       0.0000    0.5000    0.5000
  band No.  band energies     occupation
    132       3.2113      2.00000
    133       3.4575      2.00000
    134       9.1856      0.00000
    135       9.4111      0.00000
 k-point     1 :       0.0000    0.0000    0.0000
  band No.  band energies     occupation
    132       3.2453      2.00000
    133       3.3682      2.00000
    134       8.7401      0.00000
    135       9.4543      0.00000
```

Its gap is 8.7401 − 3.4575 = 5.283 eV, and its least direct gap among these few points 5.372 eV. The hybrid then took these settings and cycles.

```
ENCUT = 500
NBANDS = 152
GGA = PE
LHFCALC = True
HFSCREEN = 0.20787
PRECFOCK = Fast
```

```
       N       E                     dE             d eps       ncg     rms          rms(c)
DAV:   1    -0.371075264064E+03   -0.37108E+03   -0.32972E+00  3224   0.147E+01    0.407E+00
DAV:   2    -0.371121819204E+03   -0.46555E-01   -0.41234E-01  2900   0.348E+00    0.355E+00
DAV:   3    -0.371117719566E+03    0.40996E-02   -0.31460E-02  3204   0.884E-01    0.280E+00
DAV:   4    -0.371116426082E+03    0.12935E-02   -0.64203E-03  2484   0.387E-01    0.217E+00
DAV:   5    -0.371116102250E+03    0.32383E-03   -0.22829E-03  1754   0.195E-01    0.164E+00
DAV:   6    -0.371116079118E+03    0.23132E-04   -0.11523E-03  1474   0.147E-01    0.126E+00
DAV:   7    -0.371116148087E+03   -0.68969E-04   -0.87295E-04  1404   0.168E-01
   1 F= -.37111615E+03 E0= -.37111615E+03  d E =-.112017E-19
```

These are its levels at every point that was run.

```
 k-point     1 :       0.0000    0.0000    0.0000
  band No.  band energies     occupation
    132       2.3736      2.00000
    133       2.4931      2.00000
    134       9.0671      0.00000
    135       9.8485      0.00000
 k-point     2 :       0.5000    0.0000    0.0000
  band No.  band energies     occupation
    132       2.4076      2.00000
    133       2.4477      2.00000
    134       9.7479      0.00000
    135       9.8944      0.00000
 k-point     3 :       0.0000    0.5000    0.0000
  band No.  band energies     occupation
    132       2.3100      2.00000
    133       2.4172      2.00000
    134       9.6285      0.00000
    135       9.7969      0.00000
 k-point     4 :       0.5000    0.5000    0.0000
  band No.  band energies     occupation
    132       2.3647      2.00000
    133       2.4504      2.00000
    134       9.6531      0.00000
    135       9.7685      0.00000
 k-point     5 :       0.0000    0.5000    0.5000
  band No.  band energies     occupation
    132       2.3373      2.00000
    133       2.5845      2.00000
    134       9.5326      0.00000
    135       9.7886      0.00000
 k-point     6 :       0.5000    0.5000    0.5000
  band No.  band energies     occupation
    132       2.3781      2.00000
    133       2.4831      2.00000
    134       9.3816      0.00000
    135       9.5521      0.00000
 k-point     7 :       0.0000    0.3333    0.3333
  band No.  band energies     occupation
    132       2.3415      2.00000
    133       2.5647      2.00000
    134       9.5604      0.00000
    135       9.7739      0.00000
```

The valence top lies at (0, 0.5, 0.5) and the conduction bottom at Γ, so the gap is 9.0671 − 2.5845 = 6.483 eV. Among these points the least direct gap is 6.574 eV, at Γ. At the same settings the hybrid thus changes the gap by +1.200 eV. Those settings, with no rVV10, a lower cutoff and fewer points, take the gap from r²SCAN+rVV10's 5.236 to 5.283 eV, which no error bar here covers. Against the gap of the spectrum's own bands, HSE06's lies 6.4826 − 5.2364 = 1.2462 eV higher. Moving all their empty levels up by that puts their least direct gap at 5.326 + 1.246 = 6.57 eV.

For an error bar both were run again on a 1×1×1 mesh. First r²SCAN, then HSE06:

```
 k-point     2 :       0.0000    0.3333    0.3333
  band No.  band energies     occupation
    132       3.2109      2.00000
    133       3.4356      2.00000
    134       9.2076      0.00000
    135       9.4180      0.00000
 k-point     1 :       0.0000    0.0000    0.0000
  band No.  band energies     occupation
    132       3.2454      2.00000
    133       3.3653      2.00000
    134       8.7373      0.00000
    135       9.4557      0.00000
```

```
 k-point     2 :       0.0000    0.3333    0.3333
  band No.  band energies     occupation
    132       2.3272      2.00000
    133       2.5465      2.00000
    134       9.5580      0.00000
    135       9.7737      0.00000
 k-point     1 :       0.0000    0.0000    0.0000
  band No.  band energies     occupation
    132       2.3459      2.00000
    133       2.4609      2.00000
    134       9.1036      0.00000
    135       9.8658      0.00000
```

Here the gaps are 8.7373 − 3.4356 = 5.302 eV and 9.1036 − 2.5465 = 6.557 eV, so the hybrid's change is +1.255 eV. HSE06's gaps on the two meshes differ by |6.4826 − 6.5571| = 0.0745 eV.

Spin–orbit coupling was left out, since no p, d or f shell of arsenic or a heavier element makes up 5% of either band edge.

#### Which transitions are allowed

A transition's oscillator strength along an axis is f = ΔE |r|² / (ħ²/2m), with r the dipole between its two states, read from VASP's file WAVEDER. It is added up over degenerate levels, for one spin. ħ²/2m is 3.810 eV Å². Here and below, physical constants are CODATA's. V1 is the highest filled band and C1 the lowest empty one. Here a transition counts as allowed if f reaches 0.05 along some axis, as forbidden if it stays under 0.001, and as weak in between. These are the lowest at the points of the further run, among those from at most the 11 highest filled bands to at most the 7 lowest empty ones, with r²SCAN+rVV10's own energies.

At Γ:

| ΔE (eV) | From | To | r² along x, y, z (Å²) | f along x | f along y | f along z | Kind |
| --- | --- | --- | --- | --- | --- | --- | --- |
| 5.326 | V1 (O p 95%) | C1 (Ga s 51% and O s 28%) | 0.0000, 0.0008, 0.0000 | 0.0000 | 0.0011 | 0.0000 | weak |
| 5.449 | V2 (O p 93%) | C1 (Ga s 51% and O s 28%) | 0.0008, 0.0000, 0.0254 | 0.0011 | 0.0000 | 0.0363 | weak |
| 5.503 | V3 (O p 94%) | C1 (Ga s 51% and O s 28%) | 0.0000, 0.0069, 0.0000 | 0.0000 | 0.0099 | 0.0000 | weak |
| 5.583 | V4 (O p 97%) | C1 (Ga s 51% and O s 28%) | 0.0000, 0.2078, 0.0000 | 0.0000 | 0.3045 | 0.0000 | allowed |
| 5.608 | V5 (O p 96%) | C1 (Ga s 51% and O s 28%) | 0.0500, 0.0000, 0.0858 | 0.0736 | 0.0000 | 0.1263 | allowed |
| 5.676 | V6 (O p 94%) | C1 (Ga s 51% and O s 28%) | 0.0053, 0.0000, 0.0400 | 0.0079 | 0.0000 | 0.0595 | allowed |
| 5.755 | V7 (O p 93%) | C1 (Ga s 51% and O s 28%) | 0.0152, 0.0000, 0.0002 | 0.0229 | 0.0000 | 0.0003 | weak |
| 5.961 | V8 (O p 92%) | C1 (Ga s 51% and O s 28%) | 0.0000, 0.0654, 0.0000 | 0.0000 | 0.1023 | 0.0000 | allowed |
| 6.063 | V1 (O p 95%) | C2 (Y d 77% and O p 11%) | 0.0000, 0.0056, 0.0000 | 0.0000 | 0.0090 | 0.0000 | weak |
| 6.068 | V9 (O p 94%) | C1 (Ga s 51% and O s 28%) | 0.0000, 0.0000, 0.2063 | 0.0000 | 0.0000 | 0.3286 | allowed |
| 6.167 | V10 (O p 92%) | C1 (Ga s 51% and O s 28%) | 0.0058, 0.0000, 0.0753 | 0.0093 | 0.0000 | 0.1219 | allowed |
| 6.172 | V1 (O p 95%) | C3 (Y d 77% and O p 14%) | 0.0000, 0.0029, 0.0000 | 0.0000 | 0.0047 | 0.0000 | weak |

At (0, 0.333, 0.333):

| ΔE (eV) | From | To | r² along x, y, z (Å²) | f along x | f along y | f along z | Kind |
| --- | --- | --- | --- | --- | --- | --- | --- |
| 5.741 | V1 (O p 95%) | C1 (Y d 45%, Ga s 27% and O p 10%) | 0.0010, 0.0000, 0.0018 | 0.0015 | 0.0000 | 0.0027 | weak |
| 5.950 | V1 (O p 95%) | C2 (Y d 64%, Ga s 12% and O p 11%) | 0.0086, 0.0002, 0.0231 | 0.0134 | 0.0003 | 0.0360 | weak |
| 5.966 | V2 (O p 95%) | C1 (Y d 45%, Ga s 27% and O p 10%) | 0.0016, 0.0226, 0.0000 | 0.0025 | 0.0353 | 0.0000 | weak |
| 6.068 | V1 (O p 95%) | C3 (Y d 50%, Ga s 23% and O p 11%) | 0.0040, 0.0002, 0.0071 | 0.0063 | 0.0003 | 0.0113 | weak |
| 6.162 | V1 (O p 95%) | C4 (Y d 59% and Ga s 19%) | 0.0002, 0.0084, 0.0005 | 0.0003 | 0.0135 | 0.0007 | weak |
| 6.175 | V2 (O p 95%) | C2 (Y d 64%, Ga s 12% and O p 11%) | 0.0009, 0.0002, 0.0025 | 0.0015 | 0.0004 | 0.0040 | weak |
| 6.183 | V3 (O p 97%) | C1 (Y d 45%, Ga s 27% and O p 10%) | 0.0051, 0.0296, 0.0013 | 0.0083 | 0.0480 | 0.0022 | weak |
| 6.245 | V4 (O p 94%) | C1 (Y d 45%, Ga s 27% and O p 10%) | 0.0009, 0.0207, 0.0002 | 0.0014 | 0.0340 | 0.0003 | weak |
| 6.293 | V2 (O p 95%) | C3 (Y d 50%, Ga s 23% and O p 11%) | 0.0009, 0.0086, 0.0000 | 0.0014 | 0.0142 | 0.0000 | weak |
| 6.297 | V5 (O p 92%) | C1 (Y d 45%, Ga s 27% and O p 10%) | 0.0051, 0.0022, 0.0186 | 0.0085 | 0.0036 | 0.0307 | weak |
| 6.350 | V6 (O p 91%) | C1 (Y d 45%, Ga s 27% and O p 10%) | 0.0008, 0.0003, 0.0001 | 0.0013 | 0.0005 | 0.0002 | weak |
| 6.353 | V1 (O p 95%) | C5 (Y d 40%, Ga s 28%, B p 12% and O p 11%) | 0.0009, 0.0009, 0.0014 | 0.0015 | 0.0015 | 0.0023 | weak |

The lowest transition, at Γ, goes from O p 95% to Ga s 51% and O s 28%. It is weak, with f = 0.001 along y. The lowest allowed one at the points listed lies 0.257 eV higher, at Γ.

#### The spectrum

These are rows of VASP's imaginary part, every 0.1 eV and then every 0.5, on the 4×4×4 mesh, from just under the gap, before any shift.

```
  frequency dependent IMAGINARY DIELECTRIC FUNCTION (independent particle, no local field effects) density-density
     E(ev)      X         Y         Z        XY        YZ        ZX
    5.100000    0.000000    0.000000    0.000000    0.000000    0.000000    0.000000
    5.200000    0.000000    0.000000    0.000000    0.000000    0.000000    0.000000
    5.300000    0.000000    0.000000    0.000000    0.000000    0.000000    0.000000
    5.400000    0.000043    0.000066    0.000130   -0.000000   -0.000000    0.000064
    5.500000    0.000352    0.000939    0.001256   -0.000000   -0.000000    0.000533
    5.600000    0.001645    0.007078    0.006662   -0.000000   -0.000000    0.002493
    5.700000    0.009827    0.046020    0.037591   -0.000000   -0.000000    0.015422
    5.800000    0.028795    0.141657    0.096093   -0.000000   -0.000000    0.042532
    5.900000    0.059259    0.336310    0.202704   -0.000000   -0.000000    0.088151
    6.000000    0.108499    0.525990    0.345353   -0.000000   -0.000000    0.163890
    6.100000    0.160989    0.436123    0.368440   -0.000000   -0.000000    0.196775
    6.200000    0.223957    0.561666    0.491630   -0.000000   -0.000000    0.251996
    6.300000    0.457593    0.630975    0.758102   -0.000000   -0.000000    0.352313
    6.400000    0.355889    0.752541    0.781476   -0.000000   -0.000000    0.185429
    6.500000    0.619150    0.993085    1.141559   -0.000000   -0.000000    0.279300
    6.600000    0.686199    1.212150    0.984022   -0.000000   -0.000000    0.257544
    6.700000    0.955622    1.586824    1.389162   -0.000000   -0.000000    0.324840
    6.800000    0.901830    1.586247    1.266044   -0.000000   -0.000000    0.372118
    6.900000    1.143868    2.001270    1.438853   -0.000000   -0.000000    0.238032
    7.000000    1.731288    2.116983    1.728645   -0.000000   -0.000000    0.368317
    7.100000    1.594611    2.360212    1.824150   -0.000000   -0.000000    0.291409
    7.200000    2.112407    3.053921    2.043539   -0.000000   -0.000000    0.246583
    7.300000    2.415550    3.093672    2.713357   -0.000000   -0.000000    0.453238
    7.400000    2.773764    3.017396    2.749006   -0.000000   -0.000000    0.157909
    7.500000    2.478537    3.450547    2.915971   -0.000000   -0.000000    0.364643
    7.600000    2.518285    3.268737    2.860972   -0.000000   -0.000000    0.139735
    7.700000    2.675189    3.136983    2.912089   -0.000000   -0.000000    0.283667
    7.800000    2.320558    2.698476    2.546947   -0.000000   -0.000000    0.115124
    7.900000    2.876770    3.482071    3.194966   -0.000000   -0.000000    0.278509
    8.000000    3.095782    3.279300    3.079751   -0.000000   -0.000000    0.120001
    8.100000    3.231438    3.495862    3.361340    0.000000   -0.000000   -0.160240
    8.200000    3.755772    3.778382    3.308528    0.000000   -0.000000   -0.012422
    8.300000    3.784032    3.525490    3.678348   -0.000000   -0.000000    0.045115
    8.400000    3.488017    3.897132    3.877303   -0.000000   -0.000000    0.060141
    8.500000    3.141347    3.789639    4.097252   -0.000000   -0.000000    0.349137
    8.600000    2.967056    3.727829    3.591426   -0.000000   -0.000000    0.271445
    8.700000    3.216304    3.544321    3.550483   -0.000000   -0.000000    0.239205
    8.800000    3.245195    3.766661    3.690292   -0.000000   -0.000000    0.272450
    8.900000    3.329417    3.974514    3.528393   -0.000000   -0.000000    0.671240
    9.000000    3.460730    4.156942    3.892091   -0.000000   -0.000000    0.514476
    9.100000    3.063525    3.934752    3.639884   -0.000000   -0.000000    0.419013
    9.200000    3.550897    3.794639    4.031078   -0.000000   -0.000000    0.265481
    9.300000    3.183361    3.905458    4.105438   -0.000000   -0.000000    0.248216
    9.400000    3.481031    4.099308    4.145061   -0.000000   -0.000000    0.340309
    9.500000    3.618791    4.013165    4.035889   -0.000000   -0.000000    0.272711
    9.600000    3.325775    3.646074    3.925865   -0.000000   -0.000000    0.317631
    9.700000    3.553363    3.983742    3.980025   -0.000000   -0.000000    0.132645
    9.800000    3.340934    3.777915    3.731801   -0.000000   -0.000000    0.219764
    9.900000    3.243758    3.646723    3.547831   -0.000000   -0.000000    0.265777
   10.000000    3.634391    3.702543    4.154596   -0.000000   -0.000000    0.341120
   10.100000    3.406692    3.559853    3.913458   -0.000000   -0.000000    0.502028
   10.200000    3.149798    3.809130    3.884197   -0.000000   -0.000000    0.375421
   10.300000    2.933127    3.244281    3.456927   -0.000000   -0.000000    0.088177
   10.400000    3.346341    3.748620    3.540599    0.000000   -0.000000    0.016366
   10.500000    3.342787    3.563932    3.929555   -0.000000   -0.000000    0.312420
   10.600000    3.312302    3.303563    3.948714   -0.000000   -0.000000    0.205681
   10.700000    3.225498    3.047353    3.473823    0.000000   -0.000000    0.017467
   10.800000    2.922243    3.241423    2.923950    0.000000   -0.000000   -0.040716
   10.900000    3.364067    3.124629    2.936496    0.000000   -0.000000   -0.060883
   11.000000    3.659216    3.124575    3.206775    0.000000   -0.000000   -0.119770
   11.100000    3.349763    3.253613    2.933799    0.000000   -0.000000   -0.140999
   11.200000    3.054127    2.839301    2.741739    0.000000   -0.000000   -0.111422
   11.300000    3.397611    2.989518    2.956878    0.000000   -0.000000   -0.069094
   11.400000    2.909932    2.783316    2.613375    0.000000   -0.000000   -0.067215
   11.500000    2.934013    2.697334    2.696224    0.000000   -0.000000   -0.302308
   11.600000    3.254882    2.556580    2.868960    0.000000   -0.000000   -0.376153
   11.700000    3.222097    2.508231    3.088716    0.000000   -0.000000   -0.336819
   11.800000    3.161863    2.727189    3.076254    0.000000   -0.000000   -0.363194
   11.900000    3.110252    2.653177    2.791626    0.000000   -0.000000   -0.451686
   12.000000    3.068523    2.522478    2.676750    0.000000   -0.000000   -0.471658
   12.100000    2.948347    2.597463    2.848447    0.000000   -0.000000   -0.441888
   12.200000    3.295910    2.704300    2.763729    0.000000   -0.000000   -0.389230
   12.300000    3.098681    2.643552    2.667489    0.000000   -0.000000   -0.139255
   12.400000    2.683888    2.461994    2.602394    0.000000   -0.000000   -0.314212
   12.500000    2.845390    2.571674    2.563526    0.000000   -0.000000   -0.303055
   12.600000    2.754364    2.615381    2.481522    0.000000   -0.000000   -0.360321
   12.700000    3.016185    2.477393    2.702820    0.000000   -0.000000   -0.346698
   12.800000    2.786771    2.342027    2.538275    0.000000   -0.000000   -0.183140
   12.900000    2.824499    2.385782    2.527466    0.000000   -0.000000   -0.361600
   13.000000    2.722692    2.444181    2.319720    0.000000   -0.000000   -0.277860
   13.100000    2.578480    2.260242    2.513657    0.000000   -0.000000   -0.253657
   13.200000    2.739756    2.584541    2.792313    0.000000   -0.000000   -0.251910
   13.300000    2.477641    2.343648    2.509072    0.000000   -0.000000   -0.253689
   13.400000    2.692269    2.392969    2.815180    0.000000   -0.000000   -0.236601
   13.500000    2.698784    2.467218    2.762076    0.000000   -0.000000   -0.432767
   13.600000    2.528550    2.341143    2.970421    0.000000   -0.000000   -0.230783
   13.700000    2.940781    2.139453    2.841278    0.000000   -0.000000   -0.266147
   13.800000    2.928535    2.161101    2.647233    0.000000   -0.000000   -0.260372
   13.900000    2.860229    2.226204    2.545878    0.000000   -0.000000   -0.278820
   14.000000    2.549061    2.228173    2.351749    0.000000   -0.000000   -0.286438
   14.100000    2.557351    2.178745    2.588458    0.000000   -0.000000   -0.225625
   14.200000    2.555195    2.190049    2.580214    0.000000   -0.000000   -0.176575
   14.300000    2.523799    1.979047    2.292344    0.000000   -0.000000   -0.221283
   14.400000    2.434265    2.008818    2.456254    0.000000   -0.000000   -0.157073
   14.500000    2.409518    1.867931    2.161081    0.000000   -0.000000   -0.042983
   14.600000    2.201826    1.946111    2.108647    0.000000   -0.000000   -0.061171
   14.700000    2.256619    2.131501    2.112071    0.000000   -0.000000   -0.081693
   14.800000    2.127955    1.981595    2.181354    0.000000   -0.000000   -0.120308
   14.900000    1.904711    2.097778    1.963271    0.000000   -0.000000   -0.017495
   15.000000    1.956729    2.087183    1.931269    0.000000   -0.000000   -0.044278
   15.100000    1.968623    2.014869    1.897971    0.000000   -0.000000   -0.045870
   15.200000    1.793250    1.947873    1.855471    0.000000   -0.000000   -0.071548
   15.300000    2.003500    1.855350    1.808862   -0.000000   -0.000000    0.056863
   15.500000    1.744284    2.018263    1.784124   -0.000000   -0.000000    0.045244
   16.000000    1.604592    1.886992    1.856803   -0.000000   -0.000000    0.048601
   16.500000    1.662468    2.008596    1.882309   -0.000000   -0.000000    0.125525
   17.000000    1.602743    1.716301    1.800155   -0.000000   -0.000000    0.049494
   17.500000    1.659147    1.720850    1.939788   -0.000000   -0.000000    0.062465
   18.000000    1.564116    2.182843    1.808240   -0.000000   -0.000000    0.201826
   18.500000    1.570141    2.227163    1.961773   -0.000000   -0.000000    0.329711
   19.000000    1.633037    2.375465    2.013479   -0.000000   -0.000000    0.335355
   19.500000    1.376815    2.515322    2.106705   -0.000000   -0.000000    0.396057
   20.000000    1.514251    2.198242    1.799012   -0.000000   -0.000000    0.429450
   20.500000    1.293852    2.065823    1.753374   -0.000000   -0.000000    0.405326
   21.000000    1.284683    1.771391    1.603368   -0.000000   -0.000000    0.294029
   21.500000    1.416217    1.627311    1.523422   -0.000000   -0.000000    0.231402
   22.000000    1.118724    1.366005    1.223118   -0.000000   -0.000000    0.108323
   22.500000    1.047781    1.158721    1.157570   -0.000000   -0.000000    0.017948
   23.000000    1.025922    1.041630    1.128669    0.000000   -0.000000   -0.030478
   23.500000    1.055285    0.929144    0.977323    0.000000   -0.000000   -0.062881
```

Every transition under 30 eV was moved up by the 1.246 eV that brings the gap to HSE06's, with its dipole kept, and ε₁ was found again. That takes the mean static permittivity from 3.20 to 2.99, with principal values from 2.83 to 3.07.

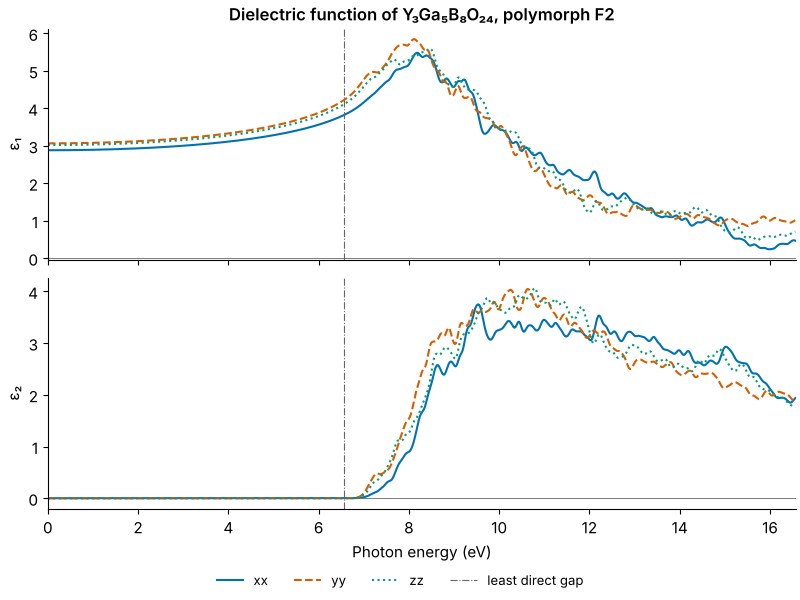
The real (top) and imaginary (bottom) diagonal parts of the dielectric tensor from independent transitions in r²SCAN+rVV10, moved up by 1.25 eV to HSE06's gap, smoothed by 0.05 eV.

The table gives the tensor that results, in the axes above, each value as a mean over 0.02 eV. The complex index is n + ik = √ε, the absorption coefficient is α = 4πk/λ, and the reflectance face on is |(√ε − 1)/(√ε + 1)|². In the table n, k and α are those of the mean of the tensor's diagonal, and R is the mean over its three principal polarisations.

| Energy (eV) | ε₁ xx | ε₁ yy | ε₁ zz | ε₁ xz | ε₂ xx | ε₂ yy | ε₂ zz | ε₂ xz | n | k | α (1/µm) | R (%) |
| --- | --- | --- | --- | --- | --- | --- | --- | --- | --- | --- | --- | --- |
| 0.0 | 2.88 | 3.06 | 3.02 | 0.10 | 0.00 | 0.00 | 0.00 | 0.00 | 1.729 | 0.000 | 0.00 | 7.1 |
| 0.5 | 2.88 | 3.07 | 3.02 | 0.10 | 0.00 | 0.00 | 0.00 | 0.00 | 1.729 | 0.000 | 0.00 | 7.1 |
| 1.0 | 2.89 | 3.08 | 3.03 | 0.10 | 0.00 | 0.00 | 0.00 | 0.00 | 1.732 | 0.000 | 0.00 | 7.2 |
| 1.5 | 2.91 | 3.10 | 3.05 | 0.10 | 0.00 | 0.00 | 0.00 | 0.00 | 1.737 | 0.000 | 0.00 | 7.3 |
| 2.0 | 2.93 | 3.12 | 3.08 | 0.10 | 0.00 | 0.00 | 0.00 | 0.00 | 1.744 | 0.000 | 0.00 | 7.4 |
| 2.5 | 2.96 | 3.16 | 3.11 | 0.10 | 0.00 | 0.00 | 0.00 | 0.00 | 1.754 | 0.000 | 0.00 | 7.5 |
| 3.0 | 3.00 | 3.20 | 3.15 | 0.11 | 0.00 | 0.00 | 0.00 | 0.00 | 1.766 | 0.000 | 0.00 | 7.7 |
| 3.5 | 3.05 | 3.26 | 3.21 | 0.11 | 0.00 | 0.00 | 0.00 | 0.00 | 1.781 | 0.000 | 0.00 | 7.9 |
| 4.0 | 3.11 | 3.33 | 3.27 | 0.12 | 0.00 | 0.00 | 0.00 | 0.00 | 1.800 | 0.000 | 0.00 | 8.2 |
| 4.5 | 3.19 | 3.42 | 3.36 | 0.12 | 0.00 | 0.00 | 0.00 | 0.00 | 1.823 | 0.000 | 0.00 | 8.5 |
| 5.0 | 3.28 | 3.53 | 3.47 | 0.13 | 0.00 | 0.00 | 0.00 | 0.00 | 1.851 | 0.000 | 0.00 | 8.9 |
| 5.5 | 3.40 | 3.68 | 3.61 | 0.15 | 0.00 | 0.00 | 0.00 | 0.00 | 1.888 | 0.000 | 0.00 | 9.4 |
| 5.6 | 3.43 | 3.71 | 3.64 | 0.15 | 0.00 | 0.00 | 0.00 | 0.00 | 1.896 | 0.000 | 0.00 | 9.6 |
| 5.7 | 3.46 | 3.75 | 3.67 | 0.15 | 0.00 | 0.00 | 0.00 | 0.00 | 1.905 | 0.000 | 0.00 | 9.7 |
| 5.8 | 3.49 | 3.79 | 3.71 | 0.16 | 0.00 | 0.00 | 0.00 | 0.00 | 1.914 | 0.000 | 0.00 | 9.8 |
| 5.9 | 3.53 | 3.83 | 3.75 | 0.16 | 0.00 | 0.00 | 0.00 | 0.00 | 1.924 | 0.000 | 0.00 | 10.0 |
| 6.0 | 3.56 | 3.88 | 3.79 | 0.17 | 0.00 | 0.00 | 0.00 | 0.00 | 1.935 | 0.000 | 0.00 | 10.1 |
| 6.1 | 3.60 | 3.93 | 3.84 | 0.17 | 0.00 | 0.00 | 0.00 | 0.00 | 1.946 | 0.000 | 0.00 | 10.3 |
| 6.2 | 3.64 | 3.98 | 3.89 | 0.18 | 0.00 | 0.00 | 0.00 | 0.00 | 1.959 | 0.000 | 0.00 | 10.5 |
| 6.3 | 3.69 | 4.04 | 3.94 | 0.19 | 0.00 | 0.00 | 0.00 | 0.00 | 1.972 | 0.000 | 0.00 | 10.7 |
| 6.4 | 3.73 | 4.10 | 4.00 | 0.20 | 0.00 | 0.00 | 0.00 | 0.00 | 1.986 | 0.000 | 0.00 | 10.9 |
| 6.5 | 3.79 | 4.17 | 4.06 | 0.21 | 0.00 | 0.00 | 0.00 | 0.00 | 2.002 | 0.000 | 0.00 | 11.1 |
| 6.6 | 3.84 | 4.25 | 4.14 | 0.22 | 0.00 | 0.00 | 0.00 | 0.00 | 2.019 | 0.000 | 0.00 | 11.4 |
| 6.7 | 3.91 | 4.34 | 4.22 | 0.23 | 0.00 | 0.00 | 0.00 | 0.00 | 2.039 | 0.000 | 0.00 | 11.7 |
| 6.8 | 3.98 | 4.45 | 4.32 | 0.25 | 0.00 | 0.00 | 0.00 | 0.00 | 2.061 | 0.001 | 0.04 | 12.0 |
| 6.9 | 4.06 | 4.60 | 4.44 | 0.28 | 0.00 | 0.02 | 0.02 | 0.01 | 2.090 | 0.003 | 0.22 | 12.4 |
| 7.0 | 4.16 | 4.77 | 4.58 | 0.32 | 0.02 | 0.09 | 0.06 | 0.03 | 2.122 | 0.013 | 0.92 | 12.9 |
| 7.1 | 4.26 | 4.93 | 4.73 | 0.35 | 0.05 | 0.24 | 0.16 | 0.07 | 2.154 | 0.034 | 2.47 | 13.4 |
| 7.2 | 4.36 | 4.98 | 4.82 | 0.36 | 0.11 | 0.38 | 0.32 | 0.16 | 2.174 | 0.061 | 4.47 | 13.7 |
| 7.3 | 4.48 | 4.91 | 4.88 | 0.35 | 0.12 | 0.50 | 0.32 | 0.16 | 2.182 | 0.072 | 5.33 | 13.8 |
| 7.4 | 4.58 | 5.06 | 4.98 | 0.31 | 0.21 | 0.44 | 0.46 | 0.23 | 2.209 | 0.084 | 6.28 | 14.2 |
| 7.5 | 4.73 | 5.20 | 5.17 | 0.29 | 0.28 | 0.50 | 0.53 | 0.25 | 2.246 | 0.097 | 7.39 | 14.8 |
| 7.6 | 4.80 | 5.46 | 5.24 | 0.21 | 0.30 | 0.60 | 0.71 | 0.19 | 2.277 | 0.118 | 9.08 | 15.3 |
| 7.7 | 5.02 | 5.56 | 5.32 | 0.27 | 0.51 | 0.84 | 1.09 | 0.31 | 2.309 | 0.176 | 13.76 | 15.9 |
| 7.8 | 5.02 | 5.70 | 5.08 | 0.20 | 0.71 | 1.17 | 1.13 | 0.26 | 2.306 | 0.218 | 17.24 | 16.0 |
| 7.9 | 5.14 | 5.79 | 5.34 | 0.25 | 0.83 | 1.38 | 1.18 | 0.27 | 2.342 | 0.241 | 19.31 | 16.5 |
| 8.0 | 5.14 | 5.65 | 5.24 | 0.21 | 0.85 | 1.46 | 1.18 | 0.34 | 2.325 | 0.250 | 20.25 | 16.4 |
| 8.1 | 5.41 | 5.84 | 5.43 | 0.10 | 1.05 | 1.79 | 1.54 | 0.37 | 2.378 | 0.307 | 25.17 | 17.4 |
| 8.2 | 5.53 | 5.59 | 5.40 | 0.19 | 1.46 | 2.23 | 1.56 | 0.28 | 2.375 | 0.369 | 30.64 | 17.6 |
| 8.3 | 5.25 | 5.49 | 5.45 | 0.09 | 1.68 | 2.73 | 1.85 | 0.28 | 2.365 | 0.441 | 37.12 | 17.9 |
| 8.4 | 5.49 | 5.68 | 5.49 | 0.18 | 1.94 | 2.53 | 2.08 | 0.17 | 2.400 | 0.455 | 38.73 | 18.4 |
| 8.5 | 5.27 | 5.05 | 5.58 | 0.16 | 2.16 | 3.11 | 2.53 | 0.42 | 2.367 | 0.549 | 47.30 | 18.7 |
| 8.6 | 5.04 | 4.92 | 5.14 | -0.07 | 2.58 | 2.98 | 2.90 | 0.45 | 2.325 | 0.607 | 52.88 | 18.6 |
| 8.7 | 4.65 | 4.98 | 5.04 | -0.02 | 2.50 | 3.31 | 2.75 | 0.42 | 2.297 | 0.621 | 54.77 | 18.4 |
| 8.8 | 4.80 | 4.67 | 4.79 | -0.17 | 2.28 | 2.91 | 2.98 | 0.31 | 2.262 | 0.602 | 53.72 | 17.8 |
| 8.9 | 4.61 | 4.06 | 4.47 | -0.04 | 2.65 | 3.32 | 2.78 | 0.06 | 2.196 | 0.664 | 59.87 | 17.6 |
| 9.0 | 4.42 | 4.27 | 4.46 | -0.14 | 2.50 | 2.91 | 2.60 | 0.25 | 2.181 | 0.612 | 55.84 | 16.9 |
| 9.1 | 4.94 | 4.90 | 5.05 | 0.03 | 2.80 | 3.42 | 2.98 | 0.24 | 2.323 | 0.660 | 60.88 | 19.1 |
| 9.2 | 4.81 | 4.21 | 4.63 | -0.15 | 2.71 | 3.32 | 3.22 | 0.18 | 2.241 | 0.688 | 64.15 | 18.4 |
| 9.3 | 4.54 | 4.24 | 4.47 | -0.15 | 3.38 | 3.23 | 3.07 | 0.10 | 2.223 | 0.725 | 68.38 | 18.5 |
| 9.4 | 4.62 | 4.33 | 4.55 | 0.02 | 3.27 | 3.61 | 3.20 | -0.08 | 2.249 | 0.747 | 71.15 | 19.1 |
| 9.5 | 4.13 | 3.91 | 4.62 | 0.20 | 3.71 | 3.51 | 3.44 | 0.13 | 2.206 | 0.806 | 77.59 | 19.3 |
| 9.6 | 3.41 | 3.93 | 4.25 | 0.09 | 3.73 | 3.70 | 3.66 | 0.17 | 2.146 | 0.861 | 83.82 | 19.4 |
| 9.7 | 3.35 | 3.84 | 4.22 | 0.29 | 3.21 | 3.49 | 3.90 | -0.01 | 2.121 | 0.834 | 81.95 | 18.7 |
| 9.8 | 3.49 | 3.68 | 3.62 | 0.17 | 3.03 | 3.50 | 3.68 | 0.50 | 2.067 | 0.823 | 81.79 | 18.0 |
| 9.9 | 3.66 | 3.45 | 3.58 | 0.14 | 3.17 | 3.98 | 3.96 | 0.45 | 2.086 | 0.888 | 89.10 | 19.1 |
| 10.0 | 3.49 | 3.62 | 3.44 | 0.11 | 3.20 | 3.51 | 3.56 | 0.22 | 2.053 | 0.834 | 84.55 | 18.0 |
| 10.1 | 3.42 | 3.37 | 3.23 | 0.25 | 3.30 | 3.88 | 3.51 | 0.50 | 2.028 | 0.878 | 89.90 | 18.3 |
| 10.2 | 3.23 | 3.14 | 3.40 | -0.07 | 3.48 | 3.93 | 3.58 | 0.62 | 2.020 | 0.908 | 93.86 | 18.8 |
| 10.3 | 2.99 | 2.85 | 3.28 | -0.21 | 3.32 | 4.01 | 3.57 | 0.60 | 1.973 | 0.921 | 96.15 | 18.6 |
| 10.4 | 3.29 | 2.86 | 3.46 | -0.23 | 3.43 | 3.49 | 3.93 | 0.33 | 2.004 | 0.902 | 95.13 | 18.6 |
| 10.5 | 2.62 | 3.02 | 2.95 | -0.17 | 3.15 | 3.56 | 3.77 | 0.23 | 1.921 | 0.909 | 96.74 | 17.9 |
| 10.6 | 3.04 | 2.79 | 2.95 | -0.09 | 3.29 | 4.04 | 3.66 | 0.28 | 1.952 | 0.938 | 100.80 | 18.6 |
| 10.7 | 2.89 | 2.47 | 2.84 | -0.20 | 3.24 | 3.92 | 3.84 | 0.41 | 1.912 | 0.960 | 104.06 | 18.7 |
| 10.8 | 2.76 | 2.30 | 2.58 | -0.14 | 3.17 | 3.82 | 4.32 | 0.43 | 1.883 | 1.000 | 109.51 | 19.1 |
| 10.9 | 2.91 | 2.55 | 2.53 | -0.31 | 3.18 | 3.67 | 3.66 | 0.27 | 1.879 | 0.931 | 102.90 | 18.0 |
| 11.0 | 2.63 | 2.25 | 2.50 | -0.18 | 3.54 | 3.98 | 3.80 | 0.22 | 1.866 | 1.011 | 112.67 | 19.2 |
| 11.1 | 2.56 | 2.03 | 2.34 | -0.21 | 3.38 | 3.87 | 3.79 | 0.12 | 1.824 | 1.008 | 113.38 | 18.9 |
| 11.2 | 2.70 | 2.07 | 2.60 | -0.10 | 3.25 | 3.53 | 3.83 | 0.32 | 1.839 | 0.962 | 109.19 | 18.2 |
| 11.3 | 2.24 | 1.82 | 2.05 | -0.21 | 3.14 | 3.21 | 3.43 | 0.38 | 1.714 | 0.950 | 108.84 | 17.2 |
| 11.4 | 2.18 | 2.06 | 2.05 | -0.43 | 3.19 | 3.46 | 3.75 | 0.52 | 1.753 | 0.988 | 114.20 | 18.2 |
| 11.5 | 2.37 | 1.68 | 1.71 | -0.58 | 3.15 | 3.42 | 3.69 | 0.25 | 1.709 | 1.001 | 116.64 | 18.4 |
| 11.6 | 2.35 | 1.80 | 1.76 | -0.47 | 3.36 | 3.12 | 3.55 | -0.03 | 1.710 | 0.977 | 114.90 | 17.8 |
| 11.7 | 2.25 | 1.63 | 1.99 | -0.24 | 3.22 | 3.35 | 3.38 | 0.23 | 1.704 | 0.973 | 115.40 | 17.6 |
| 11.8 | 2.17 | 1.61 | 1.80 | -0.50 | 3.24 | 3.27 | 3.62 | 0.14 | 1.690 | 0.999 | 119.46 | 18.1 |
| 11.9 | 2.08 | 1.51 | 1.27 | -0.55 | 3.02 | 3.05 | 3.41 | 0.02 | 1.608 | 0.983 | 118.52 | 17.6 |
| 12.0 | 2.01 | 1.74 | 1.12 | -0.47 | 3.02 | 3.09 | 3.27 | -0.08 | 1.603 | 0.975 | 118.58 | 17.4 |
| 12.1 | 2.45 | 1.57 | 1.49 | -0.40 | 3.20 | 3.30 | 2.94 | -0.13 | 1.655 | 0.951 | 116.58 | 17.1 |
| 12.2 | 2.14 | 1.46 | 1.55 | -0.38 | 3.70 | 3.17 | 3.27 | -0.22 | 1.660 | 1.019 | 125.98 | 18.3 |
| 12.3 | 1.82 | 1.42 | 1.23 | -0.36 | 3.30 | 3.34 | 3.06 | -0.12 | 1.589 | 1.018 | 126.89 | 18.1 |
| 12.4 | 1.61 | 1.13 | 1.33 | -0.29 | 3.32 | 3.14 | 2.88 | -0.12 | 1.542 | 1.009 | 126.85 | 17.6 |
| 12.5 | 1.87 | 1.30 | 1.45 | -0.30 | 3.14 | 2.91 | 2.87 | -0.15 | 1.564 | 0.951 | 120.44 | 16.5 |
| 12.6 | 1.56 | 1.25 | 1.39 | -0.35 | 3.25 | 2.82 | 2.69 | -0.14 | 1.522 | 0.959 | 122.49 | 16.5 |
| 12.7 | 1.62 | 1.11 | 1.53 | -0.50 | 2.96 | 2.87 | 2.75 | -0.19 | 1.518 | 0.942 | 121.19 | 16.3 |
| 12.8 | 1.77 | 1.09 | 1.63 | -0.36 | 3.21 | 2.77 | 2.78 | -0.31 | 1.546 | 0.945 | 122.60 | 16.3 |
| 12.9 | 1.59 | 1.27 | 1.59 | -0.28 | 3.28 | 2.40 | 3.00 | -0.44 | 1.539 | 0.940 | 122.93 | 16.0 |
| 13.0 | 1.41 | 1.40 | 1.44 | -0.22 | 3.06 | 2.63 | 2.90 | -0.29 | 1.518 | 0.943 | 124.31 | 16.0 |
| 13.1 | 1.37 | 1.29 | 1.26 | -0.24 | 3.11 | 2.63 | 2.85 | -0.31 | 1.493 | 0.960 | 127.40 | 16.3 |
| 13.2 | 1.39 | 1.22 | 1.28 | -0.17 | 3.20 | 2.72 | 2.87 | -0.35 | 1.500 | 0.976 | 130.57 | 16.7 |
| 13.3 | 1.32 | 1.27 | 1.39 | -0.04 | 3.02 | 2.63 | 2.90 | -0.48 | 1.495 | 0.953 | 128.48 | 16.1 |
| 13.4 | 1.47 | 1.32 | 1.20 | 0.02 | 3.17 | 2.65 | 2.80 | -0.41 | 1.500 | 0.958 | 130.13 | 16.2 |
| 13.5 | 1.19 | 1.26 | 1.22 | 0.12 | 2.91 | 2.49 | 2.56 | -0.14 | 1.439 | 0.921 | 126.08 | 15.3 |
| 13.6 | 1.04 | 1.19 | 1.23 | -0.09 | 2.97 | 2.50 | 2.67 | -0.29 | 1.431 | 0.948 | 130.63 | 15.9 |
| 13.7 | 1.11 | 1.21 | 1.10 | -0.04 | 3.00 | 2.69 | 2.84 | -0.28 | 1.450 | 0.981 | 136.19 | 16.7 |
| 13.8 | 1.13 | 1.19 | 1.22 | -0.07 | 2.85 | 2.71 | 2.54 | -0.35 | 1.436 | 0.940 | 131.44 | 15.7 |
| 13.9 | 1.17 | 1.03 | 1.31 | 0.05 | 2.69 | 2.39 | 2.53 | -0.39 | 1.408 | 0.901 | 127.00 | 14.8 |
| 14.0 | 1.05 | 1.06 | 1.18 | 0.15 | 2.91 | 2.38 | 2.59 | -0.29 | 1.404 | 0.936 | 132.78 | 15.6 |
| 14.1 | 1.08 | 1.18 | 1.21 | -0.01 | 2.68 | 2.40 | 2.49 | -0.27 | 1.402 | 0.900 | 128.69 | 14.7 |
| 14.2 | 0.89 | 1.15 | 1.13 | 0.15 | 2.98 | 2.53 | 2.59 | -0.35 | 1.406 | 0.960 | 138.14 | 16.2 |
| 14.3 | 0.80 | 0.94 | 1.33 | 0.10 | 2.61 | 2.39 | 2.45 | -0.20 | 1.363 | 0.912 | 132.14 | 15.1 |
| 14.4 | 0.95 | 1.20 | 1.41 | 0.08 | 2.62 | 2.34 | 2.69 | -0.22 | 1.415 | 0.901 | 131.55 | 14.8 |
| 14.5 | 0.90 | 1.09 | 1.15 | 0.10 | 2.57 | 2.40 | 2.57 | -0.27 | 1.373 | 0.915 | 134.48 | 15.1 |
| 14.6 | 1.05 | 1.07 | 1.34 | 0.15 | 2.59 | 2.41 | 2.70 | -0.27 | 1.408 | 0.912 | 134.94 | 15.1 |
| 14.7 | 0.96 | 1.00 | 1.12 | 0.01 | 2.64 | 2.42 | 2.76 | -0.25 | 1.383 | 0.941 | 140.26 | 15.7 |
| 14.8 | 0.96 | 0.90 | 1.17 | 0.20 | 2.57 | 2.31 | 2.67 | -0.30 | 1.364 | 0.923 | 138.47 | 15.3 |
| 14.9 | 1.14 | 0.81 | 0.82 | 0.16 | 2.66 | 2.19 | 2.88 | -0.24 | 1.353 | 0.953 | 143.90 | 16.0 |
| 15.0 | 0.91 | 1.04 | 0.72 | 0.15 | 2.94 | 2.11 | 2.68 | -0.24 | 1.344 | 0.958 | 145.68 | 16.1 |
| 15.1 | 0.66 | 1.02 | 0.65 | 0.15 | 2.86 | 2.17 | 2.52 | -0.31 | 1.306 | 0.964 | 147.52 | 16.3 |
| 15.2 | 0.49 | 1.04 | 0.72 | 0.22 | 2.78 | 2.30 | 2.45 | -0.32 | 1.298 | 0.967 | 149.04 | 16.5 |
| 15.3 | 0.52 | 0.95 | 0.88 | 0.29 | 2.68 | 2.22 | 2.60 | -0.31 | 1.305 | 0.957 | 148.45 | 16.3 |
| 15.4 | 0.47 | 0.93 | 0.62 | 0.33 | 2.63 | 2.15 | 2.61 | -0.28 | 1.269 | 0.970 | 151.33 | 16.7 |
| 15.5 | 0.37 | 0.79 | 0.46 | 0.29 | 2.65 | 2.11 | 2.39 | -0.24 | 1.222 | 0.975 | 153.24 | 17.0 |
| 15.6 | 0.35 | 0.97 | 0.62 | 0.35 | 2.36 | 1.99 | 2.33 | -0.15 | 1.217 | 0.914 | 144.55 | 15.7 |
| 15.7 | 0.34 | 0.93 | 0.43 | 0.40 | 2.42 | 1.96 | 2.26 | -0.20 | 1.194 | 0.927 | 147.45 | 16.1 |
| 15.8 | 0.24 | 1.09 | 0.55 | 0.34 | 2.31 | 1.92 | 2.10 | -0.09 | 1.189 | 0.888 | 142.18 | 15.3 |
| 15.9 | 0.31 | 1.13 | 0.59 | 0.26 | 2.25 | 2.11 | 2.08 | 0.02 | 1.210 | 0.888 | 143.06 | 15.2 |
| 16.0 | 0.26 | 0.97 | 0.62 | 0.27 | 2.06 | 1.97 | 2.05 | -0.11 | 1.169 | 0.867 | 140.64 | 14.7 |
| 16.1 | 0.23 | 1.14 | 0.55 | 0.36 | 1.98 | 1.98 | 1.95 | -0.09 | 1.164 | 0.846 | 138.09 | 14.6 |
| 16.2 | 0.38 | 1.02 | 0.61 | 0.30 | 1.92 | 2.04 | 1.93 | -0.05 | 1.173 | 0.838 | 137.55 | 14.0 |
| 16.3 | 0.38 | 0.99 | 0.62 | 0.30 | 1.93 | 2.01 | 1.96 | -0.10 | 1.171 | 0.841 | 139.01 | 14.0 |
| 16.4 | 0.35 | 0.93 | 0.64 | 0.31 | 1.85 | 2.03 | 1.80 | -0.06 | 1.148 | 0.824 | 137.01 | 13.8 |
| 16.5 | 0.52 | 0.94 | 0.67 | 0.40 | 1.84 | 1.89 | 1.73 | -0.04 | 1.154 | 0.788 | 131.85 | 12.9 |
| 17.0 | 0.51 | 0.91 | 0.86 | 0.31 | 1.66 | 2.00 | 1.75 | 0.03 | 1.165 | 0.773 | 133.21 | 12.3 |
| 17.5 | 0.64 | 0.93 | 0.98 | 0.26 | 1.69 | 1.97 | 1.95 | 0.09 | 1.205 | 0.776 | 137.61 | 12.1 |
| 18.0 | 0.65 | 1.03 | 0.89 | 0.24 | 1.75 | 1.88 | 1.87 | 0.14 | 1.201 | 0.763 | 139.27 | 11.8 |
| 18.5 | 0.65 | 1.02 | 0.80 | 0.25 | 1.71 | 1.96 | 2.04 | 0.13 | 1.203 | 0.790 | 148.18 | 12.4 |
| 19.0 | 0.48 | 1.16 | 0.61 | 0.28 | 1.89 | 1.98 | 2.07 | 0.18 | 1.197 | 0.826 | 159.15 | 13.7 |
| 19.5 | 0.41 | 1.07 | 0.77 | 0.35 | 1.69 | 2.21 | 1.92 | 0.32 | 1.189 | 0.817 | 161.47 | 13.7 |
| 20.0 | 0.38 | 0.81 | 0.53 | 0.17 | 1.55 | 2.37 | 2.08 | 0.43 | 1.151 | 0.869 | 176.10 | 14.8 |
| 20.5 | 0.39 | 0.76 | 0.53 | 0.11 | 1.53 | 2.40 | 2.06 | 0.34 | 1.147 | 0.869 | 180.66 | 14.7 |
| 21.0 | 0.38 | 0.28 | 0.21 | 0.08 | 1.47 | 2.37 | 1.94 | 0.42 | 1.058 | 0.911 | 193.96 | 16.4 |
| 21.5 | 0.29 | 0.00 | 0.10 | -0.05 | 1.32 | 2.18 | 1.67 | 0.43 | 0.964 | 0.894 | 194.81 | 16.9 |
| 22.0 | 0.39 | -0.21 | 0.06 | -0.19 | 1.27 | 1.86 | 1.61 | 0.34 | 0.911 | 0.865 | 192.93 | 16.9 |
| 22.5 | 0.36 | -0.20 | -0.09 | -0.25 | 1.35 | 1.68 | 1.51 | 0.28 | 0.878 | 0.863 | 196.88 | 17.7 |
| 23.0 | 0.19 | -0.17 | 0.02 | -0.26 | 1.23 | 1.53 | 1.37 | 0.16 | 0.834 | 0.825 | 192.33 | 17.5 |
| 23.5 | 0.22 | -0.25 | -0.03 | -0.25 | 1.05 | 1.28 | 1.20 | 0.13 | 0.760 | 0.774 | 184.37 | 17.9 |
| 24.0 | 0.32 | -0.14 | -0.01 | -0.23 | 1.04 | 1.08 | 1.15 | -0.02 | 0.759 | 0.720 | 175.20 | 16.7 |
| 24.5 | 0.24 | -0.10 | -0.02 | -0.17 | 1.08 | 0.95 | 0.99 | -0.05 | 0.725 | 0.694 | 172.42 | 16.9 |
| 25.0 | 0.25 | 0.05 | 0.03 | -0.10 | 1.08 | 0.96 | 1.03 | 0.00 | 0.754 | 0.677 | 171.58 | 15.0 |

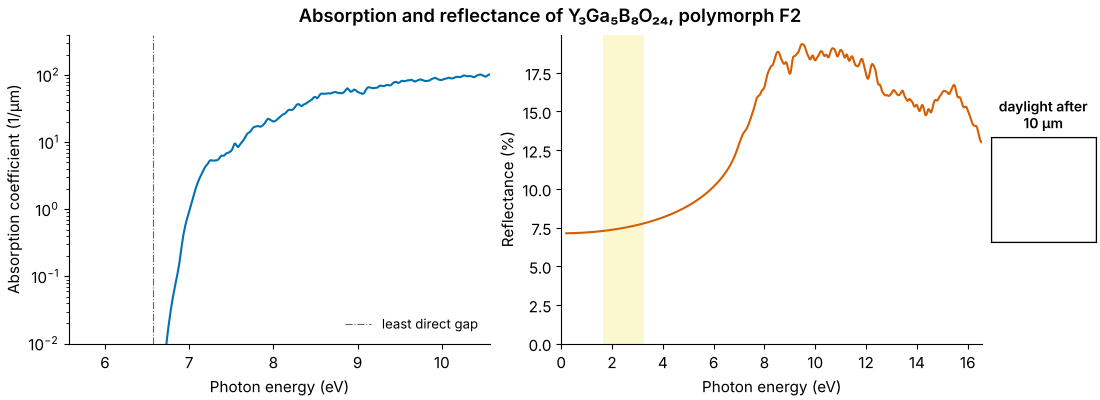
The absorption coefficient of the mean permittivity (left), and the reflectance face on as a mean over polarisations, smoothed by 0.05 eV (middle), moved up by 1.25 eV to HSE06's gap. Yellow marks the visible range. The square is the colour of daylight after 10 µm of the crystal, with no loss to reflection.

Daylight that has passed 10 µm of the crystal has the CIELAB coordinates L* 100, a* 0, b* 0, which is colourless. With no shift it has L* 100, a* 0, b* 0, which is colourless. Daylight and the eye are the CIE's standards, D65 and the observer of 1931.

These are the most prominent peaks of the mean ε₂ between bands below 17 eV, after smoothing by 0.1 eV. The shares are those of the transitions within 0.25 eV of each, by the shells on which they start and end.

| Energy (eV) | ε₂ | Largest shares |
| --- | --- | --- |
| 10.68 | 3.72 | O p → Y d 33%, O p → Ga s 19% and O p → O p 15% |


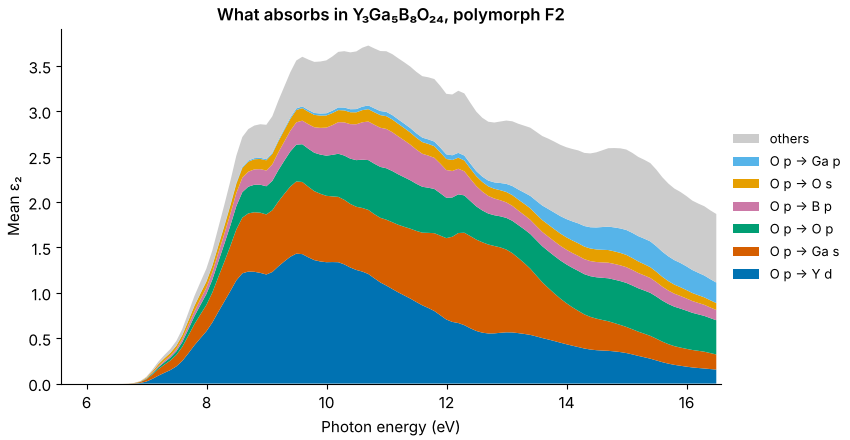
The mean ε₂, moved up by 1.25 eV to HSE06's gap, smoothed by 0.1 eV and split by the shells on which its transitions start and end. The shares are those at the coarser mesh's points, by the states' weights in the atoms' spheres.

#### Energy loss and films

A fast electron loses energy in proportion to −Im(1/ε), which peaks at a plasmon, where ε₁ passes through zero. A peak at which ε₁ stays far from zero comes from transitions between bands, and the main plasmon can lie above the range shown. Local fields, which are left out, move such peaks, and transitions above 30 eV count here only by their static part. The curve is highest near the end of its range, and isn't reliable there, since local fields can damp such a rise strongly and the calculated bands are running out.

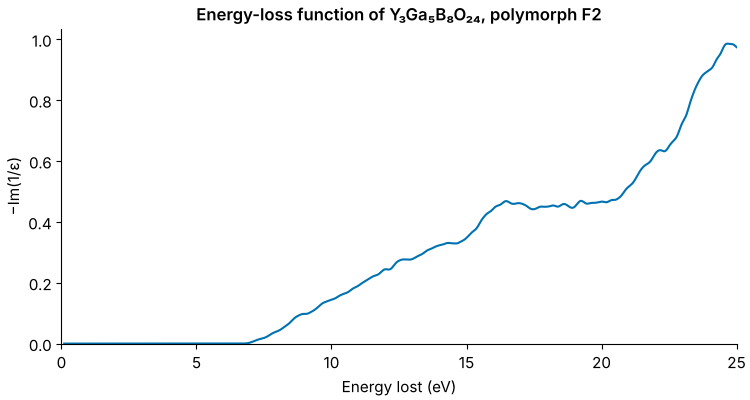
The loss function of the mean permittivity, as fast electrons would see it at small angles, moved up by 1.25 eV to HSE06's gap, smoothed by 0.1 eV.

A free-standing film of thickness d passes the share |(1 − r²) e^(iδ) / (1 − r² e^(2iδ))|² of the light, with r = (√ε − 1)/(√ε + 1) and δ = 2π √ε d/λ. The table gives it in %, for the mean permittivity.

| Wavelength (nm) | 50 nm | 200 nm | 1000 nm |
| --- | --- | --- | --- |
| 193 | 99.5 | 92.7 | 67.6 |
| 248 | 82.0 | 99.9 | 98.0 |
| 355 | 72.9 | 100.0 | 99.6 |
| 405 | 74.2 | 84.4 | 83.0 |
| 486 | 77.6 | 74.6 | 87.4 |
| 589 | 81.9 | 90.5 | 98.4 |
| 656 | 84.2 | 98.7 | 80.9 |
| 1064 | 92.6 | 79.1 | 85.0 |
| 1550 | 96.2 | 75.6 | 87.0 |
| 2500 | 98.5 | 83.8 | 77.6 |

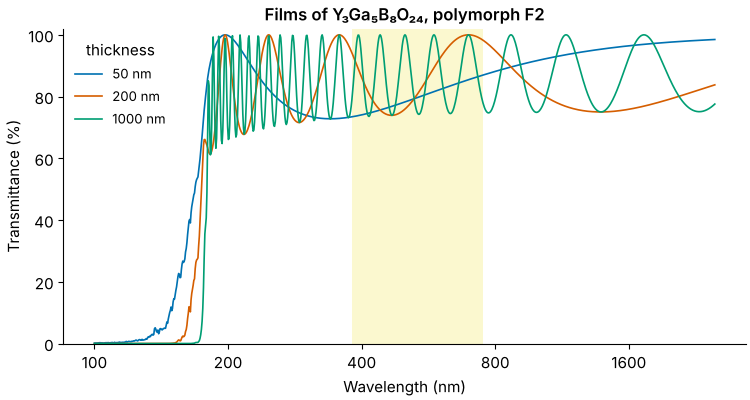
The transmittance of free-standing films of fine grains, with their interference fringes, moved up by 1.25 eV to HSE06's gap. Yellow marks the visible range.

#### Refractive index

Under the gap the principal indices are the roots of the tensor's eigenvalues, and the birefringence is the greatest less the least. The lattice's part, which lowers the index in the infrared, is left out.

| Wavelength (nm) | Least | Middle | Greatest | Mean | Birefringence |
| --- | --- | --- | --- | --- | --- |
| 193 | 1.908 | 2.029 | 2.029 | 1.989 | 0.121 |
| 248 | 1.792 | 1.880 | 1.881 | 1.851 | 0.088 |
| 355 | 1.730 | 1.805 | 1.806 | 1.780 | 0.076 |
| 405 | 1.718 | 1.791 | 1.792 | 1.767 | 0.075 |
| 486 | 1.707 | 1.778 | 1.779 | 1.755 | 0.073 |
| 589 | 1.699 | 1.769 | 1.770 | 1.746 | 0.071 |
| 656 | 1.695 | 1.765 | 1.766 | 1.742 | 0.071 |
| 1064 | 1.687 | 1.756 | 1.757 | 1.733 | 0.070 |
| 1550 | 1.685 | 1.753 | 1.754 | 1.731 | 0.069 |
| 2500 | 1.683 | 1.751 | 1.753 | 1.729 | 0.069 |
| 5000 | 1.683 | 1.751 | 1.752 | 1.728 | 0.069 |

The Abbe number is (n₅₈₉ − 1)/(n₄₈₆ − n₆₅₆) = 0.7459/0.01227 = 61. Infrared phonons and excitons, which are missing, would both lower it.

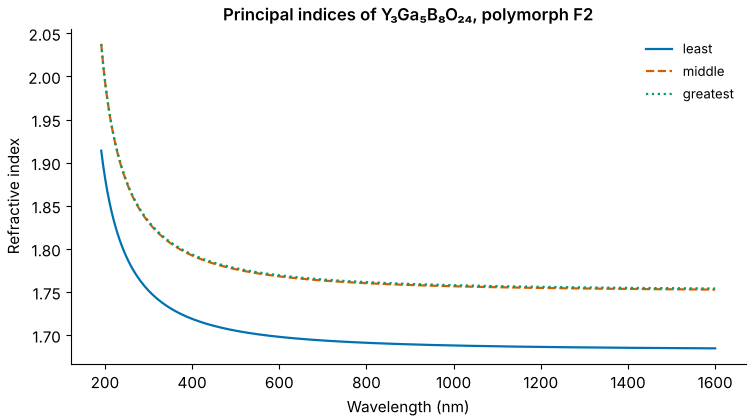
The three principal refractive indices where the crystal doesn't absorb by direct transitions, moved up by 1.25 eV to HSE06's gap. The lattice's part is left out.

Up to 4.93 eV the mean permittivity fits Sellmeier's form n² = 1.6675 + 1.3204 λ²/(λ² − 0.01533), with λ in µm, and misses by 1.5e-04 as a root mean square. From it come the group index, n − λ dn/dλ, and the dispersion of the group velocity, λ³/(2πc²) d²n/dλ². The lattice's part, which turns the dispersion negative in the infrared, is left out.

| Wavelength (nm) | Index | Group index | Dispersion (fs²/mm) |
| --- | --- | --- | --- |
| 355 | 1.781 | 1.898 | 256 |
| 405 | 1.768 | 1.852 | 205 |
| 486 | 1.755 | 1.811 | 156 |
| 589 | 1.746 | 1.783 | 121 |
| 656 | 1.743 | 1.772 | 106 |
| 1064 | 1.734 | 1.744 | 61 |
| 1550 | 1.731 | 1.736 | 41 |
| 2500 | 1.729 | 1.731 | 25 |

#### Excitons

The gap is indirect, so this is the exciton between the two band edges, and not the one that light makes directly. The band structure's run gave the edges' curvatures along x, y and z, as inverse masses in units of the free electron's: 0.068, 0.735, 0.215 for holes and 1.753, 1.774, 1.816 for electrons. Their means are 0.339 and 1.781, so the reduced mass is μ = 1/(0.339 + 1.781) = 0.472. With the electronic permittivity ε = 2.99, the hydrogen model binds an exciton by 13.606 eV × μ/ε² = 719 meV, at a radius of 0.529 Å × ε/μ = 3.4 Å. That radius is under 8 Å, the least at which the model is trusted here, so the number only says that the exciton is tightly bound.

#### Error bars

Each value was found again from the coarser mesh's spectrum, and with the gap raised by its own error bar. Its error bar is the root of the sum of the two changes' squares. That covers the sampling of the Brillouin zone alone. The last column has each value with r²SCAN+rVV10's own gap, and so shows how much it hangs on the functional. Neither covers excitons, local fields or the lattice's motion.

|  | Finer mesh | Coarser mesh | Gap raised by its error bar | ± | With no shift |
| --- | --- | --- | --- | --- | --- |
| Mean electronic permittivity after the shift | 2.988 | 2.991 | 2.976 | 0.012 | 3.202 |
| Least principal permittivity | 2.831 | 2.834 | 2.821 | 0.011 | 3.025 |
| Greatest principal permittivity | 3.068 | 3.072 | 3.056 | 0.012 | 3.293 |
| Mean index at 589 nm | 1.7459 | 1.7467 | 1.7422 | 0.0037 | 1.8144 |
| Birefringence at 589 nm without local fields | 0.0715 | 0.0715 | 0.0711 | 0.0004 | 0.0792 |
| Abbe number | 60.8 | 60.8 | 61.8 | 1.0 | 45.5 |
| Energy at which absorption first reaches 1 per µm (eV) | 7.008 | 7.028 | 7.082 | 0.077 | 5.783 |
| Absorption 0.5 eV above the least direct gap (1/µm) | 1.95 | 1.82 | 1.96 | 0.13 | 1.58 |
| Absorption 1 eV above the least direct gap (1/µm) | 8.63 | 9.63 | 8.59 | 1.01 | 7.02 |
| Reflectance at 589 nm (%) | 7.38 | 7.39 | 7.33 | 0.05 | 8.37 |

The error bar of HSE06's gaps is the 0.0745 eV between its two meshes, and covers the mesh alone.

#### Limits

The least gap is 0.09 eV under the least direct one, and absorption between the two, which needs a phonon, is left out.

The shift rests on HSE06. Another hybrid can give another gap, which the error bars don't cover.

The exciton's radius is too small for the hydrogen model, so its binding is only a rough size.

Local fields differ between the axes, so they can change the birefringence by far more than its error bar here. A self-consistent response to a field includes them, and this spectrum doesn't.



Further known sources of error: the limited number of empty bands.

## Carrier masses of Y3Ga5B8O24 (F2)

The bands are VASP's, in r²SCAN, with a Hubbard U where the polymorph has one.

The values are those of state F2-1, which stands for the polymorph.

### The bands

The cell, in Å, is the one relaxed in r²SCAN+rVV10, with 40 atoms. Tensors below are in its Cartesian frame, directions in square brackets are the nearest short multiples of its vectors, within 8°, and k-points are fractions of its reciprocal vectors.

```
   -1.8926     0.0000     7.2346
    5.7589    -4.7816     0.0054
    5.7589     4.7816     0.0054
```

The density was found in r²SCAN without spin–orbit coupling, in VASP, with plane waves to 500 eV on a 4×4×4 mesh. rVV10, which serves the forces, is left out.

VASP printed these iterations, with the energy, its change and the residuals:

```
       N       E                     dE             d eps       ncg     rms          rms(c)
DAV:   1    -0.428905320114E+03   -0.42891E+03   -0.85964E+00 10192   0.171E+01    0.318E+00
DAV:   2    -0.428783145194E+03    0.12217E+00   -0.91338E-01 12592   0.633E+00    0.292E+00
DAV:   3    -0.428791119916E+03   -0.79747E-02   -0.15133E-01 13816   0.180E+00    0.284E+00
DAV:   4    -0.428798516751E+03   -0.73968E-02   -0.51643E-02 13976   0.190E+00    0.157E+00
DAV:   5    -0.428788116356E+03    0.10400E-01   -0.30203E-02 12680   0.748E-01    0.819E-01
DAV:   6    -0.428789425614E+03   -0.13093E-02   -0.10610E-02 13448   0.859E-01    0.454E-01
DAV:   7    -0.428789067761E+03    0.35785E-03   -0.22031E-03 12768   0.278E-01    0.271E-01
DAV:   8    -0.428789038887E+03    0.28874E-04   -0.30978E-04  8408   0.144E-01    0.244E-01
DAV:   9    -0.428788525391E+03    0.51350E-03   -0.29900E-04  9736   0.165E-01    0.456E-02
DAV:  10    -0.428788447943E+03    0.77448E-04   -0.68763E-05  6744   0.748E-02    0.152E-02
DAV:  11    -0.428788473266E+03   -0.25323E-04   -0.46620E-05  6720   0.435E-02    0.275E-02
DAV:  12    -0.428788431338E+03    0.41928E-04   -0.27750E-05  6352   0.366E-02    0.120E-02
DAV:  13    -0.428788416768E+03    0.14570E-04   -0.14328E-05  6240   0.211E-02    0.116E-02
DAV:  14    -0.428788393561E+03    0.23207E-04   -0.10881E-05  6168   0.253E-02    0.471E-03
DAV:  15    -0.428788373950E+03    0.19611E-04   -0.94919E-06  5944   0.136E-02    0.291E-03
DAV:  16    -0.428788367353E+03    0.65976E-05   -0.73085E-06  5848   0.175E-02
   1 F= -.42878837E+03 E0= -.42878837E+03  d E =-.262118E-31
```

Transport needs the bands' slopes within a few kT of each edge, which a uniform mesh smooths over where a valley is narrow. So the levels were found on a 6×6×6 mesh, and its spacing was then halved, up to three times, wherever a band bends sharply near an edge. That gave 94 distinct k-points, 68 of them on the uniform mesh. 16 valence and 7 conduction bands come within 1.2 eV of the edges, and BoltzTraP2 fitted each by a Fourier series that reaches 80 Å in real space. The density, the levels and the fit took 2041 s on 16 CPUs (Intel Xeon @ 2.80GHz).

These are the levels in eV that VASP returned at those k-points, beginning with the nearest to either edge. V1 is the highest valence level and C1 the lowest conduction level.

| k | V3 | V2 | V1 | C1 | C2 | C3 |
| --- | --- | --- | --- | --- | --- | --- |
| (0, 0.5, 0.5) | 2.9758 | 3.2108 | 3.4570 | 9.1854 | 9.4110 | 9.5319 |
| (0, 0, 0) | 3.1912 | 3.2448 | 3.3677 | 8.7398 | 9.4542 | 9.5665 |
| (0, 0.333, 0.333) | 2.9975 | 3.2130 | 3.4384 | 9.2063 | 9.4159 | 9.5329 |
| (0.167, 0.5, 0.5) | 2.9853 | 3.2169 | 3.4377 | 9.1585 | 9.3923 | 9.4363 |
| (0.167, 0.333, 0.333) | 2.9597 | 3.2173 | 3.4359 | 9.2836 | 9.3342 | 9.4654 |
| (0, 0, 0.083) | 3.1783 | 3.2404 | 3.3638 | 8.7742 | 9.4394 | 9.5630 |
| (0.083, 0, 0) | 3.1763 | 3.2451 | 3.3665 | 8.7751 | 9.4503 | 9.5665 |
| (0, 0.333, 0.5) | 2.9640 | 3.2295 | 3.4194 | 9.2069 | 9.4025 | 9.5368 |
| (0.167, 0.333, 0.5) | 2.9535 | 3.2391 | 3.4103 | 9.2161 | 9.3691 | 9.4640 |
| (0.167, −0.333, −0.333) | 3.0743 | 3.2132 | 3.4083 | 9.0910 | 9.5055 | 9.5733 |
| (0.167, 0.167, 0.167) | 2.9969 | 3.2299 | 3.4051 | 9.1334 | 9.3871 | 9.4924 |
| (0.083, 0, −0.083) | 3.1809 | 3.2410 | 3.3589 | 8.7953 | 9.4404 | 9.5665 |
| (0, 0.083, 0.083) | 3.1634 | 3.2385 | 3.3774 | 8.7972 | 9.4422 | 9.5555 |
| (0.333, 0.333, 0.333) | 3.0072 | 3.2400 | 3.3983 | 9.2202 | 9.2888 | 9.4667 |
| (0, 0.167, 0.167) | 3.0955 | 3.2274 | 3.3980 | 8.9490 | 9.4246 | 9.5231 |
| (0.167, 0.5, −0.333) | 2.9940 | 3.2256 | 3.3972 | 9.1538 | 9.4095 | 9.5261 |
| (0.333, 0.5, 0.5) | 3.0541 | 3.2366 | 3.3949 | 9.0977 | 9.2821 | 9.4285 |
| (0.167, 0.167, 0.333) | 2.9705 | 3.2331 | 3.3943 | 9.2825 | 9.3925 | 9.4450 |
| (0.083, −0.083, −0.083) | 3.1832 | 3.2386 | 3.3681 | 8.8037 | 9.4467 | 9.5638 |
| (0, 0.167, 0.333) | 2.9976 | 3.2220 | 3.3887 | 9.1696 | 9.4077 | 9.4889 |
| (0.167, 0.083, 0.083) | 3.0503 | 3.2413 | 3.3835 | 8.9705 | 9.4152 | 9.5439 |
| (0.083, 0.083, 0.083) | 3.1167 | 3.2391 | 3.3833 | 8.8558 | 9.4313 | 9.5478 |
| (0.333, 0.167, 0.167) | 2.9886 | 3.2430 | 3.3813 | 9.3099 | 9.3717 | 9.5493 |
| (0, 0.083, 0.167) | 3.1276 | 3.2314 | 3.3798 | 8.8828 | 9.4218 | 9.5404 |
| (0, 0.083, −0.083) | 3.1652 | 3.2358 | 3.3455 | 8.8175 | 9.4123 | 9.5634 |
| (0.083, 0, 0.083) | 3.1477 | 3.2411 | 3.3670 | 8.8211 | 9.4325 | 9.5596 |
| (0.333, 0.333, 0.5) | 2.9952 | 3.2536 | 3.3756 | 9.1899 | 9.2751 | 9.4487 |
| (0, 0.083, 0.25) | 3.0782 | 3.2235 | 3.3695 | 9.0160 | 9.3906 | 9.5189 |
| (0.083, −0.167, −0.083) | 3.1607 | 3.2304 | 3.3689 | 8.8736 | 9.4317 | 9.5535 |
| (0.167, −0.167, −0.167) | 3.1605 | 3.2292 | 3.3684 | 8.9473 | 9.4560 | 9.5632 |
| (0.333, −0.333, −0.333) | 3.1017 | 3.2415 | 3.3671 | 9.0430 | 9.4445 | 9.6004 |
| (0.5, 0.5, 0.5) | 3.0714 | 3.2609 | 3.3671 | 9.0765 | 9.2042 | 9.4584 |
| (0.167, 0, 0.083) | 3.0934 | 3.2444 | 3.3671 | 8.9290 | 9.4209 | 9.5582 |
| (0.333, 0.167, 0.333) | 2.9745 | 3.2598 | 3.3669 | 9.2716 | 9.3660 | 9.5312 |
| (0.333, 0.5, −0.333) | 3.0510 | 3.2268 | 3.3659 | 9.0976 | 9.3504 | 9.5204 |
| (0.167, −0.333, −0.167) | 3.0872 | 3.2134 | 3.3641 | 9.0891 | 9.4644 | 9.5560 |
| (0.167, 0, 0) | 3.1339 | 3.2487 | 3.3629 | 8.8759 | 9.4400 | 9.5672 |
| (0.167, 0, 0.167) | 3.0485 | 3.2375 | 3.3616 | 9.0320 | 9.3868 | 9.5428 |
| (0.083, −0.25, −0.083) | 3.1194 | 3.2200 | 3.3594 | 8.9917 | 9.4071 | 9.5355 |
| (0.083, 0, 0.167) | 3.1033 | 3.2325 | 3.3584 | 8.9265 | 9.3954 | 9.5449 |
| (0.167, −0.083, −0.083) | 3.1748 | 3.2437 | 3.3560 | 8.8742 | 9.4465 | 9.5712 |
| (0.25, 0, 0) | 3.0724 | 3.2566 | 3.3555 | 9.0276 | 9.4272 | 9.5710 |
| (0, 0, 0.167) | 3.1430 | 3.2303 | 3.3527 | 8.8724 | 9.4035 | 9.5506 |
| (0.167, 0, −0.083) | 3.1561 | 3.2458 | 3.3523 | 8.8815 | 9.4364 | 9.5699 |
| (0.5, 0.333, 0.333) | 3.0883 | 3.2691 | 3.3522 | 9.0994 | 9.3258 | 9.5255 |
| (0.333, 0, 0.167) | 2.9734 | 3.2553 | 3.3519 | 9.2977 | 9.3825 | 9.5815 |
| (0.5, 0.333, 0.5) | 3.0597 | 3.2496 | 3.3515 | 9.1188 | 9.2614 | 9.5034 |
| (0.083, 0, −0.167) | 3.1585 | 3.2303 | 3.3468 | 8.8787 | 9.4101 | 9.5570 |
| (0.083, 0.083, −0.083) | 3.1532 | 3.2365 | 3.3457 | 8.8504 | 9.4111 | 9.5632 |
| (0.333, 0, 0) | 3.0178 | 3.2667 | 3.3455 | 9.2043 | 9.4194 | 9.5813 |
| (0.25, 0, −0.083) | 3.1093 | 3.2570 | 3.3433 | 9.0199 | 9.4306 | 9.5740 |
| (0, 0.333, −0.333) | 2.9473 | 3.2680 | 3.3432 | 9.2089 | 9.3884 | 9.5642 |
| (0.25, −0.083, −0.083) | 3.1415 | 3.2579 | 3.3409 | 8.9968 | 9.4465 | 9.5767 |
| (0.167, 0, −0.167) | 3.1508 | 3.2350 | 3.3407 | 8.9446 | 9.4151 | 9.5637 |
| (0.167, 0.333, −0.333) | 2.9550 | 3.2568 | 3.3398 | 9.2154 | 9.3854 | 9.5305 |
| (0.333, −0.333, −0.167) | 3.1186 | 3.2408 | 3.3389 | 9.1088 | 9.4802 | 9.6166 |
| (0, 0.167, 0.5) | 2.9639 | 3.2323 | 3.3365 | 9.2408 | 9.4132 | 9.5460 |
| (0, 0, 0.25) | 3.0934 | 3.2177 | 3.3364 | 9.0187 | 9.3620 | 9.5308 |
| (0.333, 0.333, −0.333) | 2.9938 | 3.2289 | 3.3355 | 9.2236 | 9.3347 | 9.5156 |
| (0.5, 0.333, −0.333) | 3.0095 | 3.2136 | 3.3329 | 9.2406 | 9.2720 | 9.5658 |
| (0.5, 0.167, 0.167) | 3.0566 | 3.2766 | 3.3323 | 9.2489 | 9.4624 | 9.6510 |
| (0.083, 0, −0.25) | 3.1148 | 3.2170 | 3.3322 | 9.0115 | 9.3732 | 9.5396 |
| (0.167, 0.167, 0.5) | 2.9513 | 3.2662 | 3.3313 | 9.2611 | 9.4044 | 9.5163 |
| (0.167, 0.5, −0.167) | 3.0046 | 3.2017 | 3.3313 | 9.2098 | 9.4105 | 9.5796 |
| (0.083, 0.167, −0.083) | 3.1078 | 3.2273 | 3.3311 | 8.9606 | 9.3702 | 9.5520 |
| (0.5, 0, 0) | 2.9995 | 3.2804 | 3.3310 | 9.3656 | 9.5147 | 9.6248 |
| (0, 0.083, −0.167) | 3.1237 | 3.2272 | 3.3286 | 8.9205 | 9.3721 | 9.5541 |
| (0.333, 0.5, −0.167) | 3.0548 | 3.2069 | 3.3285 | 9.1943 | 9.3939 | 9.6131 |
| (0.167, 0, 0.333) | 2.9795 | 3.2248 | 3.3278 | 9.2597 | 9.3628 | 9.5108 |
| (0.333, −0.167, −0.167) | 3.1368 | 3.2712 | 3.3255 | 9.1012 | 9.5187 | 9.5686 |
| (0.5, 0.167, 0.5) | 3.0559 | 3.2512 | 3.3250 | 9.2287 | 9.3514 | 9.5981 |
| (0.5, 0, 0.167) | 2.9893 | 3.2795 | 3.3242 | 9.3324 | 9.4974 | 9.6212 |
| (0.333, 0, −0.167) | 3.0774 | 3.2671 | 3.3239 | 9.1934 | 9.4397 | 9.5677 |
| (0.5, 0.167, 0.333) | 3.0566 | 3.2869 | 3.3235 | 9.1922 | 9.3984 | 9.6158 |
| (0.5, 0.167, −0.167) | 2.9456 | 3.2503 | 3.3229 | 9.3408 | 9.4772 | 9.6617 |
| (0.333, 0.167, −0.167) | 3.0097 | 3.2425 | 3.3224 | 9.3061 | 9.4007 | 9.5646 |
| (0.333, 0, −0.333) | 3.0800 | 3.2397 | 3.3221 | 9.2503 | 9.4422 | 9.5416 |
| (0.333, 0, 0.333) | 2.9739 | 3.2581 | 3.3218 | 9.2936 | 9.4073 | 9.5949 |
| (0.5, 0, 0.5) | 3.0650 | 3.2495 | 3.3212 | 9.2849 | 9.4131 | 9.5940 |
| (0, 0, 0.333) | 3.0423 | 3.2038 | 3.3196 | 9.1796 | 9.3357 | 9.5123 |
| (0.5, 0.167, −0.333) | 3.0199 | 3.2289 | 3.3195 | 9.3048 | 9.3910 | 9.6220 |
| (0.167, 0, −0.333) | 3.0744 | 3.2107 | 3.3193 | 9.1754 | 9.3697 | 9.5339 |
| (0.333, 0.333, −0.167) | 2.9863 | 3.2110 | 3.3177 | 9.2790 | 9.3914 | 9.6058 |
| (0.167, 0.167, −0.167) | 3.0704 | 3.2278 | 3.3171 | 9.1171 | 9.3485 | 9.5502 |
| (0.333, 0.167, −0.333) | 3.0404 | 3.2441 | 3.3140 | 9.2966 | 9.4150 | 9.5160 |
| (0.333, 0, 0.5) | 3.0346 | 3.2403 | 3.3139 | 9.2767 | 9.4194 | 9.5614 |
| (0, 0.167, −0.167) | 3.0677 | 3.2277 | 3.3135 | 9.0188 | 9.3366 | 9.5504 |
| (0.333, 0.167, 0.5) | 3.0007 | 3.2886 | 3.3135 | 9.2667 | 9.3618 | 9.5253 |
| (0.5, 0, 0.333) | 3.0317 | 3.2732 | 3.3125 | 9.2944 | 9.4428 | 9.6153 |
| (0.167, 0.333, −0.167) | 2.9966 | 3.2078 | 3.3108 | 9.2450 | 9.3714 | 9.5537 |
| (0.167, 0, 0.5) | 2.9910 | 3.2101 | 3.3055 | 9.2610 | 9.4274 | 9.5371 |
| (0, 0, 0.5) | 2.9883 | 3.1845 | 3.3037 | 9.2534 | 9.4331 | 9.5299 |
| (0.167, 0.167, −0.333) | 2.9989 | 3.2557 | 3.3004 | 9.2576 | 9.3533 | 9.5261 |
| (0, 0.167, −0.333) | 2.9711 | 3.2394 | 3.2996 | 9.2289 | 9.3312 | 9.5397 |

BoltzTraP2 returned 3.4570 eV for the valence band's top and 8.7398 eV for the conduction band's bottom. Their difference is a gap of 5.283 eV, against 5.255 eV in the run that relaxed the cell, which had rVV10 and other settings. A semilocal gap is too narrow, and a hybrid functional widens it by mixing in exact exchange. In separate runs in our DFT code, the dielectric-dependent hybrid of r²SCAN made this state's gap 2.830 eV wider than r²SCAN did, so for transport the two sides were moved that much further apart. That matters only for carriers that heat excites across it, and leaves the masses as they are.

A series can swing between its points, so 40 further k-points beside the edges were calculated and kept out of the fit:

| k | V1 calculated | V1 fitted | C1 calculated | C1 fitted |
| --- | --- | --- | --- | --- |
| (0.005, −0.012, −0.007) | 3.3677 | 3.3678 | 8.7406 | 8.7406 |
| (−0.026, −0.009, 0.019) | 3.3667 | 3.3667 | 8.7452 | 8.7451 |
| (−0.016, 0.032, −0.047) | 3.3622 | 3.3622 | 8.7600 | 8.7599 |
| (−0.068, 0.059, 0.038) | 3.3659 | 3.3658 | 8.7712 | 8.7711 |
| (0.005, −0.012, 0.159) | 3.3505 | 3.3504 | 8.8664 | 8.8666 |
| (−0.026, −0.009, 0.185) | 3.3447 | 3.3447 | 8.8995 | 8.8988 |
| (−0.016, 0.032, 0.12) | 3.3670 | 3.3669 | 8.8054 | 8.8058 |
| (−0.068, 0.059, 0.205) | 3.3598 | 3.3598 | 8.9185 | 8.9178 |
| (0.005, 0.322, 0.326) | 3.4369 | 3.4368 | 9.2063 | 9.2060 |
| (−0.026, 0.325, 0.352) | 3.4354 | 3.4357 | 9.1900 | 9.1906 |
| (−0.016, 0.365, 0.286) | 3.4276 | 3.4274 | 9.1970 | 9.1974 |
| (−0.068, 0.392, 0.371) | 3.4383 | 3.4391 | 9.1729 | 9.1740 |
| (0.005, 0.322, 0.493) | 3.4168 | 3.4167 | 9.2110 | 9.2111 |
| (−0.026, 0.325, −0.481) | 3.4076 | 3.4068 | 9.2034 | 9.2021 |
| (−0.016, 0.365, 0.453) | 3.4405 | 3.4416 | 9.1996 | 9.2012 |
| (−0.068, 0.392, −0.462) | 3.4263 | 3.4258 | 9.1862 | 9.1831 |
| (0.005, 0.488, 0.493) | 3.4569 | 3.4570 | 9.1858 | 9.1858 |
| (−0.026, 0.491, −0.481) | 3.4557 | 3.4557 | 9.1854 | 9.1854 |
| (−0.016, −0.468, 0.453) | 3.4491 | 3.4492 | 9.1868 | 9.1857 |
| (−0.068, −0.441, −0.462) | 3.4537 | 3.4546 | 9.1949 | 9.1992 |
| (0.171, −0.012, −0.007) | 3.3607 | 3.3607 | 8.8785 | 8.8783 |
| (0.14, −0.009, 0.019) | 3.3647 | 3.3647 | 8.8427 | 8.8430 |
| (0.15, 0.032, −0.047) | 3.3580 | 3.3580 | 8.8644 | 8.8645 |
| (0.099, 0.059, 0.038) | 3.3747 | 3.3747 | 8.8263 | 8.8264 |
| (0.171, −0.012, −0.174) | 3.3414 | 3.3414 | 8.9513 | 8.9512 |
| (0.14, −0.009, −0.148) | 3.3470 | 3.3471 | 8.8935 | 8.8928 |
| (0.15, 0.032, −0.214) | 3.3294 | 3.3289 | 9.0098 | 9.0136 |
| (0.099, 0.059, −0.129) | 3.3398 | 3.3398 | 8.8800 | 8.8803 |
| (0.171, 0.322, 0.326) | 3.4341 | 3.4342 | 9.2918 | 9.2881 |
| (0.14, 0.325, 0.352) | 3.4385 | 3.4384 | 9.2745 | 9.2776 |
| (0.15, 0.365, 0.286) | 3.4296 | 3.4294 | 9.2811 | 9.2820 |
| (0.099, 0.392, 0.371) | 3.4472 | 3.4480 | 9.2361 | 9.2450 |
| (0.171, 0.488, 0.493) | 3.4375 | 3.4378 | 9.1616 | 9.1623 |
| (0.14, 0.491, −0.481) | 3.4416 | 3.4416 | 9.1651 | 9.1645 |
| (0.15, −0.468, 0.453) | 3.4345 | 3.4348 | 9.1707 | 9.1698 |
| (0.099, −0.441, −0.462) | 3.4446 | 3.4448 | 9.1675 | 9.1665 |
| (0.171, −0.178, −0.174) | 3.3693 | 3.3693 | 8.9605 | 8.9600 |
| (0.14, −0.175, −0.148) | 3.3722 | 3.3723 | 8.9297 | 8.9299 |
| (0.15, −0.135, −0.214) | 3.3681 | 3.3682 | 8.9639 | 8.9636 |
| (0.099, −0.108, −0.129) | 3.3713 | 3.3714 | 8.8519 | 8.8522 |

Over all the bands, weighted by how near each level is to its edge, the root mean square miss is 0.6 meV. The series doesn't overshoot the calculated edges.

### Valleys and band edges

A valley is a minimum of a band's distance from the gap. Minima with a barrier of under 15 meV between them count as one valley, which is placed at a point of symmetry if it holds one, and its depth is that of its lowest point. These lie within 0.3 eV of their edge. Copies are those that symmetry makes, less any that are joined in that way, and more copies or bands hold more carriers at the same energy.

| Carriers | k | Depth (eV) | Copies | Bands |
| --- | --- | --- | --- | --- |
| holes | (0, 0.5, 0.5) | 0.000 | 1 | 1 |
| holes | (0.5, 0, 0) | 0.168 | 1 | 1 |
| holes | (0, 0, 0) | 0.266 | 1 | 1 |
| electrons | (0, 0, 0) | 0.000 | 1 | 1 |

The highest valence band is 0.16 eV wide among the calculated points, and the lowest conduction band 0.63 eV.

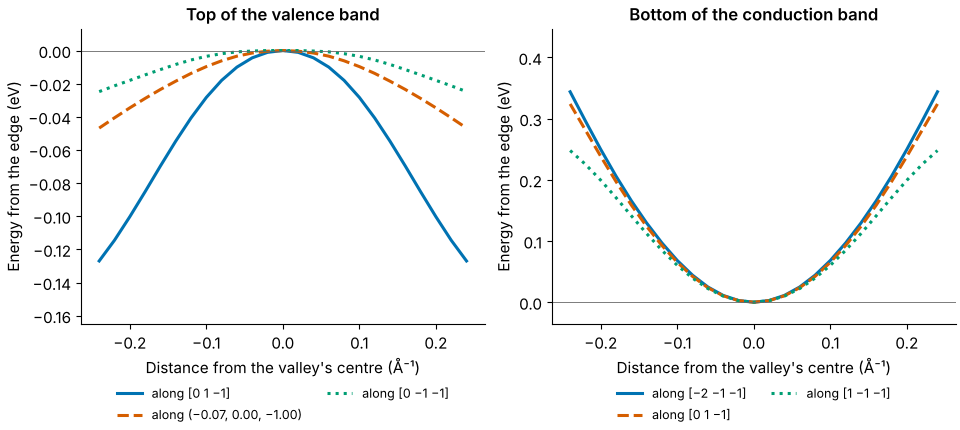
The interpolated bands of Y3Ga5B8O24 (F2) near each edge, in r²SCAN, along the three principal axes of that side's conductivity. Thick lines are the band at the edge, and thin ones any of the next three that come into view. The two panels have their own scales.

The band at the holes' edge, in eV from that edge, through k = (0, 0.5, 0.5):

| Distance (Å⁻¹) | Along [0 1 −1] | Along (−0.07, 0.00, −1.00) | Along [0 −1 −1] |
| --- | --- | --- | --- |
| −0.24 | −0.1270 | −0.0468 | −0.0248 |
| −0.22 | −0.1145 | −0.0406 | −0.0213 |
| −0.20 | −0.1003 | −0.0346 | −0.0180 |
| −0.18 | −0.0852 | −0.0289 | −0.0147 |
| −0.16 | −0.0697 | −0.0235 | −0.0115 |
| −0.14 | −0.0547 | −0.0185 | −0.0084 |
| −0.12 | −0.0407 | −0.0138 | −0.0057 |
| −0.10 | −0.0283 | −0.0097 | −0.0035 |
| −0.08 | −0.0180 | −0.0062 | −0.0019 |
| −0.06 | −0.0100 | −0.0034 | −0.0008 |
| −0.04 | −0.0044 | −0.0015 | −0.0003 |
| −0.02 | −0.0011 | −0.0004 | 0.0000 |
| 0.00 | 0.0000 | 0.0000 | 0.0000 |
| 0.02 | −0.0011 | −0.0004 | 0.0000 |
| 0.04 | −0.0044 | −0.0015 | −0.0003 |
| 0.06 | −0.0100 | −0.0034 | −0.0008 |
| 0.08 | −0.0180 | −0.0062 | −0.0019 |
| 0.10 | −0.0283 | −0.0097 | −0.0035 |
| 0.12 | −0.0407 | −0.0138 | −0.0057 |
| 0.14 | −0.0547 | −0.0185 | −0.0084 |
| 0.16 | −0.0697 | −0.0235 | −0.0115 |
| 0.18 | −0.0852 | −0.0289 | −0.0147 |
| 0.20 | −0.1003 | −0.0346 | −0.0180 |
| 0.22 | −0.1145 | −0.0406 | −0.0213 |
| 0.24 | −0.1270 | −0.0468 | −0.0248 |

Its rise is its mean move away from the gap at ±0.04 Å⁻¹, and a parabola has m/mₑ = 3.81 eV Å² × k² over that rise. These masses are the fitted series' at this one point, and the next section's average over all the warm carriers. A rise that is smaller than the fit's miss of 0.6 meV gives only a rough one.

| Along | Rise (meV) | Mass (mₑ) |
| --- | --- | --- |
| [0 1 −1] | 4.40 | 1.4 |
| (−0.07, 0.00, −1.00) | 1.50 | 4.1 |
| [0 −1 −1] | 0.30 | 20 |

The band at the electrons' edge, in eV from that edge, through k = (0, 0, 0):

| Distance (Å⁻¹) | Along [−2 −1 −1] | Along [0 1 −1] | Along [1 −1 −1] |
| --- | --- | --- | --- |
| −0.24 | 0.3439 | 0.3240 | 0.2479 |
| −0.22 | 0.2961 | 0.2812 | 0.2253 |
| −0.20 | 0.2497 | 0.2383 | 0.1993 |
| −0.18 | 0.2060 | 0.1971 | 0.1708 |
| −0.16 | 0.1658 | 0.1587 | 0.1412 |
| −0.14 | 0.1294 | 0.1238 | 0.1121 |
| −0.12 | 0.0968 | 0.0926 | 0.0848 |
| −0.10 | 0.0682 | 0.0652 | 0.0603 |
| −0.08 | 0.0441 | 0.0421 | 0.0393 |
| −0.06 | 0.0249 | 0.0237 | 0.0223 |
| −0.04 | 0.0111 | 0.0105 | 0.0100 |
| −0.02 | 0.0028 | 0.0026 | 0.0025 |
| 0.00 | 0.0000 | 0.0000 | 0.0000 |
| 0.02 | 0.0028 | 0.0026 | 0.0025 |
| 0.04 | 0.0111 | 0.0105 | 0.0100 |
| 0.06 | 0.0249 | 0.0237 | 0.0223 |
| 0.08 | 0.0441 | 0.0421 | 0.0393 |
| 0.10 | 0.0682 | 0.0652 | 0.0603 |
| 0.12 | 0.0968 | 0.0926 | 0.0848 |
| 0.14 | 0.1294 | 0.1238 | 0.1121 |
| 0.16 | 0.1658 | 0.1587 | 0.1412 |
| 0.18 | 0.2060 | 0.1971 | 0.1708 |
| 0.20 | 0.2497 | 0.2383 | 0.1993 |
| 0.22 | 0.2961 | 0.2812 | 0.2253 |
| 0.24 | 0.3439 | 0.3240 | 0.2479 |

Its rises and masses are found in the same way.

| Along | Rise (meV) | Mass (mₑ) |
| --- | --- | --- |
| [−2 −1 −1] | 11.10 | 0.55 |
| [0 1 −1] | 10.50 | 0.58 |
| [1 −1 −1] | 10.00 | 0.61 |

### Effective masses

The mass that counts for conduction averages over every valley and band that the carriers occupy. With one time τ between collisions, σ = ne²τ/m, so the calculated σ/τ and n give the tensor 1/m without any knowledge of τ.

For holes at 300 K, BoltzTraP2 returned these densities and conductivities, with σ/τ in 10¹⁶ S/(m s):

| Fermi level into the band (eV) | Holes per cm³ | xx | xy | xz | yy | yz | zz |
| --- | --- | --- | --- | --- | --- | --- | --- |
| −0.250 | 1.43×10¹⁶ | 0.0030 | 0.0000 | 0.0002 | 0.0212 | 0.0000 | 0.0057 |
| −0.230 | 3.10×10¹⁶ | 0.0065 | 0.0000 | 0.0004 | 0.0459 | 0.0000 | 0.0124 |
| −0.210 | 6.71×10¹⁶ | 0.0140 | 0.0000 | 0.0009 | 0.0996 | 0.0000 | 0.0269 |
| −0.190 | 1.45×10¹⁷ | 0.0304 | 0.0000 | 0.0018 | 0.2158 | 0.0000 | 0.0584 |
| −0.170 | 3.15×10¹⁷ | 0.0659 | 0.0000 | 0.0040 | 0.4676 | 0.0000 | 0.1265 |
| −0.150 | 6.83×10¹⁷ | 0.1428 | 0.0000 | 0.0087 | 1.0130 | 0.0000 | 0.2740 |
| −0.130 | 1.48×10¹⁸ | 0.3091 | 0.0000 | 0.0187 | 2.1928 | 0.0000 | 0.5930 |
| −0.110 | 3.20×10¹⁸ | 0.6678 | 0.0000 | 0.0402 | 4.7389 | 0.0000 | 1.2812 |
| −0.090 | 6.90×10¹⁸ | 1.4374 | 0.0000 | 0.0855 | 10.2064 | 0.0000 | 2.7575 |
| −0.070 | 1.48×10¹⁹ | 3.0699 | 0.0000 | 0.1780 | 21.8226 | 0.0000 | 5.8877 |
| −0.050 | 3.14×10¹⁹ | 6.4516 | 0.0000 | 0.3545 | 45.9697 | 0.0000 | 12.3665 |
| −0.030 | 6.53×10¹⁹ | 13.1438 | 0.0000 | 0.6424 | 94.0780 | 0.0000 | 25.1625 |

Between those rows, the 1.0×10¹⁷ holes per cm³ of a net doping of 10¹⁷ have this σ/τ, in the same unit:

```
    0.020909     0.000000     0.001269
    0.000000     0.148319     0.000000
    0.001269     0.000000     0.040121
```

Dividing by ne²/mₑ = 0.2818, also in that unit, gives 1/m in 1/mₑ:

```
    0.07420     0.00000     0.00450
    0.00000     0.52634     0.00000
    0.00450     0.00000     0.14238
```

Its principal masses are 1.9 along [0 −1 1], 7.0 along (0.07, 0.00, 1.00) and 14 along [0 1 1]. The conductivity mass of grains side by side is their harmonic mean, 4.04 mₑ. The Fermi level lies 0.200 eV from the edge, inside the gap, where one parabolic band of free electrons would hold 1.11×10¹⁶ per cm³. The density-of-states mass is therefore (1.00×10¹⁷/1.11×10¹⁶)^(2/3) = 4.33 mₑ.

With four different tenths of the k-points left out of the fit, though never the two at the edges, the conductivity mass is 3.975, 4.038, 4.045 and 3.961. Its largest change, 0.077 mₑ, is taken as the error from the sampling.

For electrons at 300 K, BoltzTraP2 returned these densities and conductivities, with σ/τ in 10¹⁶ S/(m s):

| Fermi level into the band (eV) | Electrons per cm³ | xx | xy | xz | yy | yz | zz |
| --- | --- | --- | --- | --- | --- | --- | --- |
| −0.180 | 1.07×10¹⁶ | 0.0480 | 0.0000 | 0.0028 | 0.0506 | 0.0000 | 0.0513 |
| −0.160 | 2.33×10¹⁶ | 0.1039 | 0.0000 | 0.0062 | 0.1097 | 0.0000 | 0.1111 |
| −0.140 | 5.04×10¹⁶ | 0.2250 | 0.0000 | 0.0133 | 0.2375 | 0.0000 | 0.2406 |
| −0.120 | 1.09×10¹⁷ | 0.4868 | 0.0000 | 0.0289 | 0.5139 | 0.0000 | 0.5205 |
| −0.100 | 2.36×10¹⁷ | 1.0511 | 0.0000 | 0.0624 | 1.1095 | 0.0000 | 1.1239 |
| −0.080 | 5.06×10¹⁷ | 2.2587 | 0.0000 | 0.1343 | 2.3847 | 0.0000 | 2.4154 |
| −0.060 | 1.08×10¹⁸ | 4.8076 | 0.0000 | 0.2866 | 5.0773 | 0.0000 | 5.1424 |
| −0.040 | 2.26×10¹⁸ | 10.0390 | 0.0000 | 0.6020 | 10.6085 | 0.0000 | 10.7432 |
| −0.020 | 4.56×10¹⁸ | 20.2350 | 0.0000 | 1.2268 | 21.4084 | 0.0000 | 21.6750 |
| 0.000 | 8.73×10¹⁸ | 38.5172 | 0.0000 | 2.3797 | 40.8378 | 0.0000 | 41.3283 |
| +0.020 | 1.55×10¹⁹ | 67.8468 | 0.0000 | 4.3154 | 72.1848 | 0.0000 | 73.0033 |
| +0.040 | 2.54×10¹⁹ | 109.6310 | 0.0000 | 7.2602 | 117.2450 | 0.0000 | 118.4710 |
| +0.060 | 3.86×10¹⁹ | 163.3490 | 0.0000 | 11.3943 | 175.9540 | 0.0000 | 177.5940 |
| +0.080 | 5.49×10¹⁹ | 227.3300 | 0.0000 | 16.9063 | 247.2430 | 0.0000 | 249.1680 |
| +0.100 | 7.43×10¹⁹ | 299.6030 | 0.0000 | 24.0660 | 329.9490 | 0.0000 | 331.8350 |
| +0.120 | 9.66×10¹⁹ | 378.2460 | 0.0000 | 33.2721 | 423.1870 | 0.0000 | 424.4810 |

Between those rows, the 1.0×10¹⁷ electrons per cm³ of a net doping of 10¹⁷ have this σ/τ, in the same unit:

```
    0.4464     0.0000     0.0265
    0.0000     0.4712     0.0000
    0.0265     0.0000     0.4772
```

Dividing by ne²/mₑ = 0.2818, also in that unit, gives 1/m in 1/mₑ:

```
    1.584     0.000     0.094
    0.000     1.672     0.000
    0.094     0.000     1.694
```

Its principal masses are 0.57 along [2 1 1], 0.60 along [0 −1 1] and 0.65 along [−1 1 1]. The conductivity mass of grains side by side is their harmonic mean, 0.606 mₑ. The Fermi level lies 0.122 eV from the edge, inside the gap, where one parabolic band of free electrons would hold 2.21×10¹⁷ per cm³. The density-of-states mass is therefore (1.00×10¹⁷/2.21×10¹⁷)^(2/3) = 0.589 mₑ.

With four different tenths of the k-points left out of the fit, though never the two at the edges, the conductivity mass is 0.6065, 0.6077, 0.6064 and 0.6074. Its largest change, 0.0015 mₑ, is taken as the error from the sampling. BoltzTraP2's four fits and sums, for both carriers, took 26 s on 4 CPUs (AMD EPYC).

Hotter carriers reach further from the edge, where a band is no longer a parabola and other valleys begin:

| Carriers | T (K) | Lightest | Middle | Heaviest | Conductivity mass | Density-of-states mass |
| --- | --- | --- | --- | --- | --- | --- |
| holes | 300 | 1.90 | 7.01 | 13.5 | 4.04 | 4.33 |
| holes | 600 | 3.94 | 14.9 | 27.1 | 8.38 | 5.24 |
| holes | 900 | 6.61 | 21.2 | over 30 | 13.4 | 5.54 |
| electrons | 300 | 0.572 | 0.598 | 0.654 | 0.606 | 0.589 |
| electrons | 600 | 0.621 | 0.649 | 0.769 | 0.674 | 0.623 |
| electrons | 900 | 0.766 | 0.798 | 1.07 | 0.858 | 0.717 |

### The undoped crystal

A band holds carriers as N = 2(m kT/2πħ²)^(3/2) levels at its edge would, with m the density-of-states mass above. Heat then excites nᵢ = √(N_c N_v) exp(−E_g/2kT) of each kind. The gap is 5.283 + 2.830 = 8.113 eV, with the correction from the dielectric-dependent hybrid of r²SCAN, and is kept at its value for atoms at rest. Hybrids differ in how much exact exchange they mix in, and so in the gap. In the calculation of this polymorph's optics, HSE06 widens it by 6.483 − 5.236 = 1.247 eV. That would multiply nᵢ at 300 K by exp((2.830 − 1.247) eV/2kT), which is about 2.0×10¹³, and shows how uncertain nᵢ is.

| T (K) | N_c (per cm³) | N_v (per cm³) | E_g/2kT | nᵢ (per cm³) | Fermi level above the valence top (eV) |
| --- | --- | --- | --- | --- | --- |
| 300 | 1.14×10¹⁹ | 2.26×10²⁰ | 156.91 | 3.63×10⁻⁴⁹ | 4.095 |
| 600 | 3.49×10¹⁹ | 8.52×10²⁰ | 78.45 | 1.46×10⁻¹⁴ | 4.139 |
| 900 | 7.92×10¹⁹ | 1.70×10²¹ | 52.30 | 0.00708 | 4.175 |

### The Hall effect

With one kind of carrier alone, a Hall measurement gives n/r in place of the carriers' density n. With one time between collisions, the factor r is 1 for a single parabolic band, and departs from it where bands are warped or where light and heavy carriers conduct together. The sums were taken on a mesh of 75×75×75. For each carrier, S is the sum of v²(−∂f/∂E) along an axis, in 1/mₑ, and A is that of the slopes times the band's curvature in the plane of two axes, in 1/mₑ². For a field along axis 3, r₃ = A₁₂/(S₁S₂), and likewise for the others. None is given where the carriers would have to move along an axis with a mass over 3, since they would hop. A time that changes with energy would raise r. The fit and these sums took 26 s on 16 CPUs (Intel Xeon).

For electrons, axes 1, 2 and 3 lie along [−2 −1 −1], [0 1 −1] and [−1 1 1].

| T (K) | Per cm³ | S₁ | S₂ | S₃ | A₂₃ | A₁₃ | A₁₂ | r₁ | r₂ | r₃ |
| --- | --- | --- | --- | --- | --- | --- | --- | --- | --- | --- |
| 300 | 10¹⁷ | 1.749 | 1.673 | 1.530 | 2.565 | 2.682 | 2.930 | 1.00 | 1.00 | 1.00 |
| 300 | 10¹⁹ | 1.734 | 1.658 | 1.508 | 2.505 | 2.620 | 2.880 | 1.00 | 1.00 | 1.00 |
| 300 | 10²⁰ | 1.619 | 1.551 | 1.319 | 2.049 | 2.141 | 2.515 | 1.00 | 1.00 | 1.00 |
| 600 | 10¹⁷ | 1.609 | 1.541 | 1.301 | 2.069 | 2.167 | 2.534 | 1.03 | 1.04 | 1.02 |
| 600 | 10¹⁹ | 1.596 | 1.529 | 1.280 | 2.024 | 2.120 | 2.497 | 1.03 | 1.04 | 1.02 |
| 600 | 10²⁰ | 1.485 | 1.426 | 1.095 | 1.651 | 1.733 | 2.204 | 1.06 | 1.07 | 1.04 |
| 900 | 10¹⁷ | 1.304 | 1.253 | 0.9389 | 1.407 | 1.482 | 1.901 | 1.20 | 1.21 | 1.16 |
| 900 | 10¹⁹ | 1.291 | 1.241 | 0.9222 | 1.376 | 1.450 | 1.873 | 1.20 | 1.22 | 1.17 |
| 900 | 10²⁰ | 1.182 | 1.137 | 0.7870 | 1.129 | 1.194 | 1.642 | 1.26 | 1.29 | 1.22 |

### Limits

A mass's error bar is its largest change when a tenth of the k-points is left out of the fit. That covers the sampling alone, and not the functional or the model. No Boltzmann mobility is given for holes. The holes' conductivity mass is over 3 electron masses, so they would go only about an atomic spacing between collisions, and band transport doesn't describe them. No Boltzmann mobility is given for electrons. It would need the static permittivity and the elastic constants of this cell from DFT. Whether the crystal can be doped is a question for its defects.
